# Simulated properties of Zn5Fe5Co5Br24O3, polymorph F1 (part 2 of 3)

The nominal charges in Zn5Fe5Co5Br24O3 are Zn +2, Fe +2, Co +2, Br -1 and O -2. A structure search gave the polymorphs and their orderings their names. “The learned potential” is the interatomic potential of that search. PET-MAD and PET-OMat are open learned potentials, and are named wherever they're used. Our DFT code, like VASP, is a plane-wave DFT code. These logs supplement a report on the compound, whose other calculations supply the inputs that aren't derived here.

F1-431, an ordering of polymorph F1, as partly relaxed in r²SCAN+rVV10 with no U, in fractional coordinates:
P1; a 6.441, b 6.449, c 27.613, α 86.4, β 87.4, γ 60.1
Zn 0.691 0.564 0.277
Zn 0.409 0.964 0.966
Zn 0.619 0.623 0.059
Zn 0.246 0.245 0.048
Zn 0.426 0.470 0.960
Fe 0.839 0.057 0.017
Fe 0.998 0.854 0.500
Fe 0.015 0.903 0.277
Fe 0.351 0.239 0.277
Fe 0.907 0.401 0.949
Co 0.641 0.812 0.722
Co 0.330 0.189 0.500
Co 0.975 0.144 0.722
Co 0.663 0.521 0.499
Co 0.308 0.478 0.722
Br 0.019 0.252 0.223
Br 0.638 0.131 0.774
Br 0.312 0.156 0.670
Br 0.014 0.556 0.331
Br 0.329 0.842 0.552
Br 0.001 0.202 0.447
Br 0.999 0.751 0.942
Br 0.995 0.649 0.075
Br 0.357 0.577 0.223
Br 0.971 0.467 0.773
Br 0.646 0.490 0.670
Br 0.347 0.891 0.330
Br 0.656 0.180 0.552
Br 0.338 0.530 0.447
Br 0.277 0.136 0.889
Br 0.347 0.938 0.111
Br 0.694 0.913 0.222
Br 0.303 0.799 0.774
Br 0.979 0.823 0.670
Br 0.682 0.224 0.331
Br 0.993 0.507 0.552
Br 0.665 0.868 0.447
Br 0.639 0.435 0.885
Br 0.687 0.263 0.101
O 0.070 0.164 0.001
O 0.505 0.177 0.999
O 0.572 0.638 0.991
Zn has 4 or 6 Br/O at 1.91–2.64 Å; Fe has 5 or 6 Br/O at 1.94–2.76 Å; Co has 6 Br at 2.57–2.59 Å.
By those neighbours, the Zn polyhedra share corners and edges with one another and form isolated groups and sheets; the Fe polyhedra share corners and edges with one another and form isolated groups, chains and sheets; the Co polyhedra share edges with one another and form sheets. All the bonds between cations and anions together form sheets.

F1-1, one ordering of polymorph F1, as partly relaxed in r²SCAN+rVV10 with no U, in fractional coordinates:
P1; a 6.441, b 6.441, c 27.664, α 89.0, β 86.4, γ 60.0
Zn 0.364 0.597 0.968
Zn 0.235 0.384 0.061
Zn 0.322 0.098 0.951
Zn 0.480 0.762 0.049
Zn 0.889 0.574 0.962
Fe 0.448 0.355 0.724
Fe 0.529 0.666 0.498
Fe 0.126 0.013 0.724
Fe 0.892 0.162 0.021
Fe 0.855 0.002 0.497
Co 0.253 0.319 0.274
Co 0.919 0.986 0.274
Co 0.191 0.336 0.498
Co 0.787 0.687 0.724
Co 0.586 0.652 0.274
Br 0.270 0.983 0.222
Br 0.770 0.354 0.776
Br 0.471 0.683 0.670
Br 0.570 0.989 0.326
Br 0.175 0.670 0.551
Br 0.208 0.000 0.444
Br 0.751 0.995 0.942
Br 0.639 0.007 0.076
Br 0.934 0.649 0.222
Br 0.445 0.018 0.777
Br 0.137 0.350 0.671
Br 0.237 0.656 0.325
Br 0.843 0.340 0.551
Br 0.876 0.660 0.444
Br 0.418 0.708 0.890
Br 0.280 0.658 0.112
Br 0.602 0.313 0.222
Br 0.096 0.693 0.778
Br 0.803 0.010 0.671
Br 0.904 0.322 0.325
Br 0.507 0.009 0.551
Br 0.539 0.329 0.444
Br 0.071 0.346 0.889
Br 0.944 0.317 0.103
O 0.226 0.938 0.002
O 0.674 0.495 0.002
O 0.205 0.427 0.993
Zn has 4 or 5 Br/O at 1.91–2.82 Å; Fe has 5 or 6 Br/O at 1.94–2.84 Å; Co has 6 Br at 2.56–2.62 Å.
By those neighbours, the Zn polyhedra share corners and edges with one another and form sheets; the Fe polyhedra share edges with one another and form isolated groups and sheets; the Co polyhedra share edges with one another and form isolated groups and sheets. All the bonds between cations and anions together form sheets.

A calculation below may use another cell or other axes, or relax the structure again.

## Thermal expansion and heat capacity of polymorph F1

The phonons here are calculated in the learned interatomic potential that was used for the structure search.

A harmonic crystal doesn't expand. A real one does because its frequencies change with strain, so that straining it can lower the phonons' free energy at the cost of some elastic energy. Two routes are taken. The first expands to first order about the static structure, which gives every direction. The second finds the least of the free energy over several volumes, which also gives the bulk modulus against temperature, but it keeps the static shape of the cell at each volume. Neither includes the change of frequency that the phonons' own amplitudes bring.

Polymorph F1 is an ensemble of orderings. The values are for ordering F1-431 (P1, 42 atoms) and ordering F1-1 (P1, 42 atoms), which stand for 66% and 30% of its weight at 300 K, each for itself and for any uncalculated orderings that are assigned to it. Its values are their averages with those weights, scaled to add up to one, at every temperature, and a spread is their weighted standard deviation. Each is a periodic ordering, so disorder within a crystal isn't included.

### Ordering F1-431

The ordering (P1, 42 atoms) was taken from DFT and relaxed again in the learned potential, since phonons need a structure at rest in the forces that are used. Its volume went from 23.630 to 23.695 Å³ per atom, a change of 0.3%, and the furthest that an atom moved within the cell was 0.118 Å. The conventional cell is then a = 6.456, b = 6.460 and c = 27.638 Å, with α = 86.5°, β = 87.3° and γ = 59.9°.

The force constants come from moving each of the 42 atoms of the primitive cell by ±0.02 Å along three axes, in a supercell of 1680 atoms. On a mesh of 12×12×2 wave vectors, which avoids Γ, the frequencies reach 17.62 THz and average 4.63 THz. The lowest is 0.18 THz, so none is imaginary.

The mesh's modes are spread as follows, per atom of the crystal. Each mode is divided among the elements by their shares of its kinetic energy.

| Frequency (THz) | All | O | Fe | Co | Zn | Br |
| --- | --- | --- | --- | --- | --- | --- |
| 0.00 to 0.59 | 0.0124 | 0.0002 | 0.0012 | 0.0013 | 0.0014 | 0.0083 |
| 0.59 to 1.17 | 0.0893 | 0.0010 | 0.0079 | 0.0091 | 0.0085 | 0.0628 |
| 1.17 to 1.76 | 0.1768 | 0.0015 | 0.0144 | 0.0164 | 0.0226 | 0.1219 |
| 1.76 to 2.35 | 0.2993 | 0.0021 | 0.0298 | 0.0377 | 0.0409 | 0.1887 |
| 2.35 to 2.94 | 0.3061 | 0.0028 | 0.0290 | 0.0200 | 0.0443 | 0.2100 |
| 2.94 to 3.52 | 0.4208 | 0.0021 | 0.0220 | 0.0265 | 0.0339 | 0.3363 |
| 3.52 to 4.11 | 0.2616 | 0.0018 | 0.0157 | 0.0180 | 0.0259 | 0.2002 |
| 4.11 to 4.70 | 0.2695 | 0.0014 | 0.0232 | 0.0048 | 0.0339 | 0.2063 |
| 4.70 to 5.29 | 0.3704 | 0.0014 | 0.0585 | 0.0940 | 0.0127 | 0.2038 |
| 5.29 to 5.87 | 0.1536 | 0.0011 | 0.0394 | 0.0441 | 0.0140 | 0.0550 |
| 5.87 to 6.46 | 0.2168 | 0.0017 | 0.0622 | 0.0673 | 0.0240 | 0.0616 |
| 6.46 to 7.05 | 0.0899 | 0.0015 | 0.0260 | 0.0178 | 0.0202 | 0.0245 |
| 7.05 to 7.64 | 0.0615 | 0.0036 | 0.0074 | 0.0001 | 0.0297 | 0.0207 |
| 7.64 to 8.22 | 0.0473 | 0.0043 | 0.0103 | 0.0000 | 0.0225 | 0.0101 |
| 8.22 to 8.81 | 0.0106 | 0.0010 | 0.0017 | 0.0000 | 0.0056 | 0.0023 |
| 8.81 to 9.40 | 0.0023 | 0.0012 | 0.0002 | 0.0000 | 0.0007 | 0.0001 |
| 9.40 to 9.99 | 0.0159 | 0.0103 | 0.0014 | 0.0000 | 0.0035 | 0.0007 |
| 9.99 to 10.57 | 0.0185 | 0.0155 | 0.0008 | 0.0000 | 0.0020 | 0.0003 |
| 10.57 to 11.16 | 0.0109 | 0.0098 | 0.0002 | 0.0000 | 0.0008 | 0.0001 |
| 11.75 to 12.33 | 0.0033 | 0.0029 | 0.0000 | 0.0000 | 0.0004 | 0.0000 |
| 12.33 to 12.92 | 0.0205 | 0.0181 | 0.0002 | 0.0000 | 0.0020 | 0.0001 |
| 12.92 to 13.51 | 0.0030 | 0.0025 | 0.0004 | 0.0000 | 0.0001 | 0.0000 |
| 13.51 to 14.10 | 0.0248 | 0.0219 | 0.0012 | 0.0000 | 0.0016 | 0.0001 |
| 14.10 to 14.68 | 0.0182 | 0.0165 | 0.0007 | 0.0000 | 0.0010 | 0.0000 |
| 14.68 to 15.27 | 0.0112 | 0.0101 | 0.0007 | 0.0000 | 0.0005 | 0.0000 |
| 15.27 to 15.86 | 0.0354 | 0.0318 | 0.0018 | 0.0000 | 0.0017 | 0.0001 |
| 15.86 to 16.45 | 0.0026 | 0.0024 | 0.0000 | 0.0000 | 0.0002 | 0.0000 |
| 16.45 to 17.03 | 0.0026 | 0.0024 | 0.0001 | 0.0000 | 0.0001 | 0.0000 |
| 17.03 to 17.62 | 0.0450 | 0.0415 | 0.0009 | 0.0000 | 0.0025 | 0.0001 |

#### Heat capacity and entropy

With x = hν/kT, a mode adds k·x²eˣ/(eˣ − 1)² to the heat capacity, k[x/(eˣ − 1) − ln(1 − e⁻ˣ)] to the entropy, and hν/2 + kT ln(1 − e⁻ˣ) to the free energy. These are averaged over the mesh, and given per atom. The mean square frequency is 31.44 THz², which corresponds to a Debye temperature of (h/k)·√(5⟨ν²⟩/3) = 347 K.

| T (K) | Free energy (meV) | Energy (meV) | Entropy (k) | Cv (k) | Cv (J/(g K)) |
| --- | --- | --- | --- | --- | --- |
| 0 | 28.72 | 28.72 | 0.0000 | 0.0000 | 0.0000 |
| 30 | 28.54 | 29.15 | 0.2373 | 0.5208 | 0.0634 |
| 40 | 28.25 | 29.74 | 0.4308 | 0.8393 | 0.1022 |
| 50 | 27.79 | 30.59 | 0.6508 | 1.1384 | 0.1387 |
| 75 | 25.76 | 33.71 | 1.2299 | 1.7150 | 0.2089 |
| 100 | 22.52 | 37.83 | 1.7770 | 2.0779 | 0.2531 |
| 125 | 18.15 | 42.57 | 2.2674 | 2.3094 | 0.2813 |
| 150 | 12.79 | 47.72 | 2.7030 | 2.4647 | 0.3003 |
| 200 | −0.51 | 58.79 | 3.4408 | 2.6537 | 0.3233 |
| 250 | −16.68 | 70.48 | 4.0454 | 2.7597 | 0.3362 |
| 300 | −35.23 | 82.52 | 4.5547 | 2.8245 | 0.3441 |
| 350 | −55.82 | 94.78 | 4.9935 | 2.8668 | 0.3492 |
| 400 | −78.19 | 107.20 | 5.3783 | 2.8957 | 0.3528 |
| 450 | −102.11 | 119.72 | 5.7206 | 2.9162 | 0.3553 |
| 500 | −127.43 | 132.32 | 6.0287 | 2.9313 | 0.3571 |
| 600 | −181.76 | 157.68 | 6.5651 | 2.9516 | 0.3596 |
| 700 | −240.35 | 183.17 | 7.0211 | 2.9641 | 0.3611 |
| 800 | −302.60 | 208.75 | 7.4175 | 2.9723 | 0.3621 |
| 900 | −368.06 | 234.39 | 7.7679 | 2.9780 | 0.3628 |
| 1000 | −436.37 | 260.07 | 8.0819 | 2.9821 | 0.3633 |

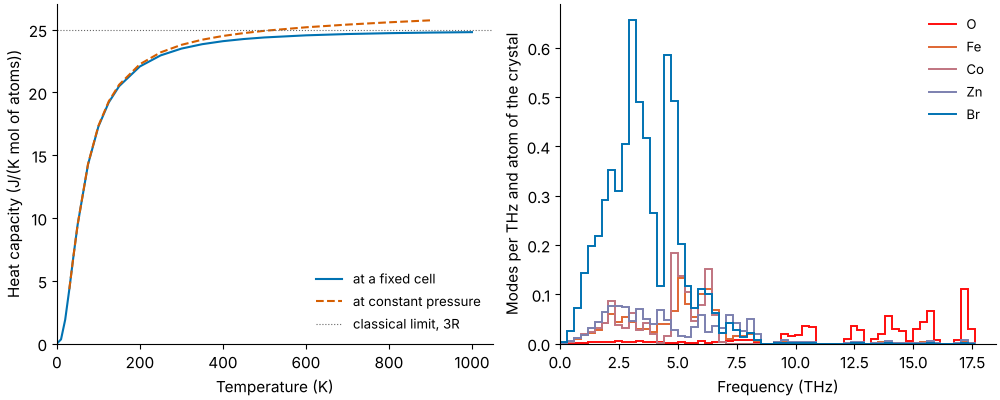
The lattice's heat capacity in ordering F1-431 (left), and the density of the phonons from which it comes, divided among the elements by their shares of each mode's kinetic energy (right). The curve at constant pressure ends before the strain from warming passes 1.7% in the mean or 3% in one direction.

#### Stiffness

The cell was strained by ±0.6% in each of the six Voigt directions, with shears as engineering strains, and its atoms were relaxed each time. x, y and z are the Cartesian axes in which the conventional cell's unit vectors are a = (1.000, 0.002, 0.001), b = (0.500, 0.866, −0.001), c = (0.046, 0.046, 0.998). Stresses are in GPa, and positive in tension.

| Strain | xx | yy | zz | yz | xz | xy | Energy (meV/atom) | Largest shift (Å) |
| --- | --- | --- | --- | --- | --- | --- | --- | --- |
| +xx | 0.416 | 0.146 | 0.047 | −0.001 | −0.002 | 0.002 | 0.185 | 0.015 |
| −xx | −0.428 | −0.153 | −0.050 | 0.002 | 0.002 | −0.002 | 0.189 | 0.016 |
| +yy | 0.148 | 0.416 | 0.051 | −0.001 | −0.001 | 0.002 | 0.186 | 0.014 |
| −yy | −0.152 | −0.432 | −0.054 | 0.000 | 0.001 | −0.001 | 0.190 | 0.014 |
| +zz | 0.045 | 0.050 | 0.140 | 0.000 | −0.001 | 0.000 | 0.066 | 0.017 |
| −zz | −0.053 | −0.056 | −0.156 | 0.000 | 0.001 | 0.000 | 0.071 | 0.016 |
| +yz | −0.003 | −0.001 | −0.002 | 0.032 | −0.001 | 0.001 | 0.014 | 0.022 |
| −yz | 0.001 | 0.000 | −0.002 | −0.033 | 0.001 | −0.001 | 0.014 | 0.021 |
| +xz | −0.002 | −0.002 | −0.003 | −0.001 | 0.031 | 0.000 | 0.016 | 0.014 |
| −xz | 0.001 | 0.001 | 0.000 | 0.001 | −0.031 | 0.000 | 0.016 | 0.014 |
| +xy | 0.000 | 0.001 | 0.000 | 0.001 | 0.000 | 0.131 | 0.061 | 0.011 |
| −xy | −0.004 | −0.002 | 0.000 | −0.001 | 0.000 | −0.131 | 0.061 | 0.012 |

Each column of the stiffness is the difference between two such stresses over 0.012. So C₁₁ = (0.416 − (−0.428))/0.012 = 70.3 GPa. Making the matrix symmetric and giving it the relaxed structure's symmetry changes no entry by more than 0.1 GPa.

| C (GPa) | xx | yy | zz | yz | xz | xy |
| --- | --- | --- | --- | --- | --- | --- |
| xx | 70.3 | 24.9 | 8.1 | −0.3 | −0.3 | 0.3 |
| yy | 24.9 | 70.7 | 8.8 | −0.1 | −0.2 | 0.3 |
| zz | 8.1 | 8.8 | 24.7 | −0.1 | −0.2 | 0.0 |
| yz | −0.3 | −0.1 | −0.1 | 5.4 | −0.1 | 0.1 |
| xz | −0.3 | −0.2 | −0.2 | −0.1 | 5.2 | 0.0 |
| xy | 0.3 | 0.3 | 0.0 | 0.1 | 0.0 | 21.9 |

Its least eigenvalue is 5.1 GPa, so it resists every strain. Its inverse is the compliance S, and one over the sum of S's upper left nine entries is the static bulk modulus under even pressure, 19.9 GPa.

#### Grüneisen parameters

The force constants were calculated again in each of the twelve strained cells. A mode with eigenvector e and angular frequency ω then has γᵢ = −⟨e|∂D/∂εᵢ|e⟩/(2ω²) = −∂ln ω/∂εᵢ, where D is the dynamical matrix, and its volume parameter is the mean of γ along x, y and z. The optical modes at Γ are these. Modes within 0.005 THz share their mean. No separate long-range electric term is added to the phonons, so the splitting of longitudinal from transverse optical modes is missing at Γ and rough near it.

| Mode | THz | Mostly | γ xx | γ yy | γ zz | γ volume |
| --- | --- | --- | --- | --- | --- | --- |
| 4 | 0.32 | Br 60% | 2.88 | 2.77 | 10.00 | 5.22 |
| 5 | 0.33 | Br 61% | 2.59 | 2.84 | 9.66 | 5.03 |
| 6 | 0.37 | Br 72% | 1.13 | 3.61 | 9.37 | 4.70 |
| 7 | 0.39 | Br 71% | 3.33 | 1.02 | 9.36 | 4.57 |
| 8 | 0.53 | Br 71% | 1.36 | 3.87 | 9.38 | 4.87 |
| 9 | 0.54 | Br 70% | 3.71 | 1.37 | 9.65 | 4.91 |
| 10 | 0.70 | Br 62% | 3.06 | 3.52 | 9.74 | 5.44 |
| 11 | 0.79 | Br 73% | 3.36 | 3.49 | 9.24 | 5.36 |
| 12 | 1.12 | Br 73% | 2.59 | 2.98 | 8.72 | 4.76 |
| 13 | 1.20 | Br 83% | −1.32 | −0.13 | 1.35 | −0.03 |
| 14 | 1.42 | Br 84% | −0.05 | 0.62 | 0.57 | 0.38 |
| 15 | 1.81 | Br 72% | 0.95 | 1.33 | 0.32 | 0.87 |
| 16 | 1.91 | Br 57% | 0.10 | 0.23 | 0.34 | 0.22 |
| 17 | 2.01 | Zn 48% | 0.95 | 0.74 | 0.03 | 0.57 |
| 18 | 2.07 | Br 58% | 0.94 | 0.71 | 0.12 | 0.59 |
| 19 | 2.16 | Br 52% | 0.78 | 0.66 | 0.18 | 0.54 |
| 20 | 2.32 | Br 52% | 0.83 | 0.86 | −0.22 | 0.49 |
| 21 | 2.36 | Br 52% | 0.85 | 0.72 | 0.01 | 0.53 |
| 22 | 2.37 | Br 47% | 0.93 | 0.82 | −0.13 | 0.54 |
| 23 | 2.38 | Co 52% | 0.93 | 0.82 | −0.13 | 0.54 |
| 24 | 2.39 | Br 53% | 0.88 | 0.23 | 0.09 | 0.40 |
| 25 | 2.41 | Co 51% | 1.04 | 1.02 | −0.21 | 0.62 |
| 26 | 2.52 | Br 44% | 0.50 | 0.17 | −0.20 | 0.16 |
| 27 | 2.56 | Br 95% | 1.34 | 0.41 | 0.79 | 0.85 |
| 28 | 2.63 | Br 94% | 0.61 | 1.17 | 1.12 | 0.97 |
| 29 | 2.64 | Br 61% | 1.24 | 0.38 | 0.13 | 0.58 |
| 30 | 2.78 | Br 64% | 0.76 | 0.84 | 0.00 | 0.53 |
| 31 | 2.85 | Br 60% | 1.57 | 0.42 | 0.69 | 0.89 |
| 32 | 2.87 | Br 63% | 0.57 | 1.55 | 0.83 | 0.98 |
| 33 | 2.91 | Br 91% | 0.18 | 0.84 | 0.66 | 0.56 |
| 34 | 2.92 | Br 97% | 0.83 | 0.07 | 0.76 | 0.55 |
| 35 | 2.93 | Br 92% | 0.14 | 0.77 | 0.68 | 0.53 |
| 36 | 2.96 | Br 95% | 0.52 | 0.45 | 0.76 | 0.58 |
| 37 | 2.97 | Br 98% | 0.58 | 0.41 | 0.88 | 0.62 |
| 38 | 2.97 | Br 86% | 0.58 | 0.41 | 0.88 | 0.62 |
| 39 | 2.99 | Br 69% | 0.34 | 0.76 | 0.49 | 0.53 |
| 40 | 3.03 | Br 77% | 0.54 | 0.88 | 0.75 | 0.72 |
| 41 | 3.04 | Br 80% | 0.88 | 0.46 | 0.80 | 0.71 |
| 42 | 3.05 | Br 63% | 0.75 | 0.68 | 0.63 | 0.69 |
| 43 | 3.10 | Br 82% | 0.67 | 0.92 | 0.85 | 0.81 |
| 44 | 3.11 | Br 82% | 0.93 | 0.73 | 0.83 | 0.83 |
| 45 | 3.12 | Br 82% | 0.75 | 0.86 | 0.78 | 0.80 |
| 46 | 3.13 | Br 82% | 0.83 | 0.90 | 0.87 | 0.87 |
| 47 | 3.14 | Br 79% | 0.99 | 0.32 | 0.84 | 0.71 |
| 48 | 3.15 | Br 78% | 0.35 | 0.94 | 0.87 | 0.72 |
| 49 | 3.24 | Br 58% | 0.46 | 0.36 | 0.31 | 0.38 |
| 50 | 3.32 | Br 64% | 0.26 | 0.58 | 0.30 | 0.38 |
| 51 | 3.37 | Br 71% | −0.27 | 0.01 | 0.20 | −0.02 |
| 52 | 3.52 | Br 52% | 0.55 | 0.80 | 0.20 | 0.52 |
| 53 | 3.70 | Br 62% | 0.45 | 0.68 | 0.27 | 0.47 |
| 54 | 3.76 | Br 84% | 1.03 | 1.27 | 0.22 | 0.84 |
| 55 | 3.76 | Br 82% | 1.03 | 1.27 | 0.22 | 0.84 |
| 56 | 3.77 | Br 84% | 1.25 | 0.97 | 0.22 | 0.82 |
| 57 | 3.78 | Br 83% | 1.13 | 1.01 | 0.28 | 0.81 |
| 58 | 3.79 | Br 86% | 0.99 | 0.99 | 0.18 | 0.72 |
| 59 | 3.79 | Br 87% | 0.99 | 0.99 | 0.18 | 0.72 |
| 60 | 3.82 | Br 89% | 1.01 | 1.03 | 0.26 | 0.77 |
| 61 | 3.82 | Br 89% | 1.01 | 1.03 | 0.26 | 0.77 |
| 62 | 3.86 | Br 84% | 0.80 | 0.71 | 0.21 | 0.57 |
| 63 | 3.86 | Br 85% | 0.80 | 0.71 | 0.21 | 0.57 |
| 64 | 3.87 | Br 84% | 0.72 | 0.81 | 0.25 | 0.59 |
| 65 | 3.87 | Br 85% | 0.72 | 0.81 | 0.25 | 0.59 |
| 66 | 3.99 | Br 56% | 1.23 | 0.91 | 0.51 | 0.88 |
| 67 | 4.11 | Br 49% | 0.19 | 0.57 | 0.23 | 0.33 |
| 68 | 4.18 | Br 60% | 3.77 | −0.35 | 0.25 | 1.22 |
| 69 | 4.24 | Br 56% | 0.62 | 2.63 | 0.66 | 1.30 |
| 70 | 4.28 | Fe 47% | 0.57 | 1.23 | 0.31 | 0.71 |
| 71 | 4.35 | Br 55% | 0.84 | 2.78 | 0.84 | 1.49 |
| 72 | 4.51 | Br 99% | 1.07 | 1.05 | 0.29 | 0.80 |
| 73 | 4.55 | Br 54% | 2.52 | 2.51 | 0.37 | 1.80 |
| 74 | 4.55 | Br 54% | 2.52 | 2.51 | 0.37 | 1.80 |
| 75 | 4.57 | Br 91% | 1.18 | 1.21 | 0.31 | 0.90 |
| 76 | 4.59 | Br 89% | 1.28 | 1.27 | 0.37 | 0.97 |
| 77 | 4.61 | Br 98% | 0.46 | 0.48 | 0.41 | 0.45 |
| 78 | 4.62 | Br 91% | 1.25 | 1.27 | 0.42 | 0.98 |
| 79 | 4.65 | Br 82% | 1.50 | 1.49 | 0.35 | 1.11 |
| 80 | 4.66 | Br 100% | 0.84 | 0.86 | 0.39 | 0.70 |
| 81 | 4.66 | Br 100% | 0.84 | 0.86 | 0.39 | 0.70 |
| 82 | 4.69 | Br 86% | 0.72 | 1.15 | 0.54 | 0.80 |
| 83 | 4.70 | Br 66% | 0.72 | 1.15 | 0.54 | 0.80 |
| 84 | 4.72 | Br 51% | 2.35 | 2.34 | 0.40 | 1.70 |
| 85 | 4.79 | Br 97% | 0.72 | 0.77 | 0.77 | 0.75 |
| 86 | 4.88 | Fe 52% | 2.16 | 2.42 | 0.39 | 1.66 |
| 87 | 4.97 | Br 46% | 1.03 | 1.25 | 0.16 | 0.81 |
| 88 | 4.98 | Co 56% | 1.23 | 0.91 | 0.51 | 0.88 |
| 89 | 4.99 | Co 56% | 0.84 | 1.24 | 0.50 | 0.86 |
| 90 | 5.03 | Co 72% | 0.91 | 1.28 | 0.53 | 0.91 |
| 91 | 5.05 | Co 72% | 1.21 | 0.89 | 0.51 | 0.87 |
| 92 | 5.29 | Fe 58% | −0.16 | 1.56 | 0.48 | 0.63 |
| 93 | 5.40 | Fe 53% | 0.15 | 2.51 | 0.44 | 1.04 |
| 94 | 5.44 | Fe 54% | 2.41 | 0.18 | 0.52 | 1.04 |
| 95 | 5.59 | Co 67% | 1.21 | 1.05 | 0.44 | 0.90 |
| 96 | 5.61 | Co 66% | 0.96 | 1.20 | 0.42 | 0.86 |
| 97 | 5.66 | Co 66% | 0.87 | 1.31 | 0.32 | 0.83 |
| 98 | 5.67 | Br 35% | 0.85 | 0.57 | 0.39 | 0.61 |
| 99 | 5.69 | Co 50% | 0.96 | 0.98 | 0.42 | 0.79 |
| 100 | 5.71 | Co 59% | 1.30 | 0.83 | 0.48 | 0.87 |
| 101 | 5.71 | Co 65% | 0.75 | 1.44 | 0.51 | 0.90 |
| 102 | 5.78 | Fe 49% | 1.20 | 1.08 | 0.42 | 0.90 |
| 103 | 5.80 | Fe 50% | 1.03 | 1.19 | 0.40 | 0.87 |
| 104 | 5.84 | Fe 61% | 0.62 | 1.66 | 0.46 | 0.92 |
| 105 | 5.86 | Fe 63% | 1.66 | 0.58 | 0.45 | 0.90 |
| 106 | 5.89 | Br 48% | 0.37 | 1.07 | 0.47 | 0.64 |
| 107 | 5.92 | Br 38% | 0.87 | 1.07 | 0.28 | 0.74 |
| 108 | 6.53 | Zn 49% | 0.42 | 0.76 | 0.42 | 0.53 |
| 109 | 6.56 | Co 54% | 1.20 | 1.24 | −0.08 | 0.79 |
| 110 | 6.84 | Co 43% | 1.21 | 1.24 | −0.04 | 0.80 |
| 111 | 7.02 | Fe 38% | 1.01 | 1.13 | 0.12 | 0.76 |
| 112 | 7.08 | Zn 46% | 0.76 | 0.70 | 0.24 | 0.57 |
| 113 | 7.17 | Zn 46% | 0.43 | 1.01 | 0.38 | 0.61 |
| 114 | 7.29 | Zn 47% | 0.37 | 0.88 | 0.23 | 0.49 |
| 115 | 7.40 | Zn 33% | 0.76 | 0.66 | 0.30 | 0.57 |
| 116 | 8.24 | Zn 54% | 0.74 | 0.57 | 0.23 | 0.51 |
| 117 | 8.36 | Zn 46% | 0.32 | 0.71 | 0.22 | 0.42 |
| 118 | 9.33 | O 51% | 0.57 | 0.64 | 0.18 | 0.46 |
| 119 | 10.58 | O 91% | 0.64 | 0.91 | 0.09 | 0.55 |
| 120 | 12.25 | O 86% | 0.92 | 0.81 | 0.27 | 0.67 |
| 121 | 13.48 | O 85% | 2.20 | 0.66 | 0.11 | 0.99 |
| 122 | 13.95 | O 90% | 0.77 | 0.96 | 0.23 | 0.65 |
| 123 | 15.01 | O 91% | 0.47 | 0.52 | 0.18 | 0.39 |
| 124 | 15.77 | O 92% | 1.15 | 0.44 | 0.18 | 0.59 |
| 125 | 17.32 | O 97% | 1.34 | 0.70 | 0.09 | 0.71 |
| 126 | 17.63 | O 90% | 0.64 | 0.44 | 0.14 | 0.41 |

Over the whole mesh, with the branches numbered by frequency at each wave vector:

| Branch | Range (THz) | Mean γ | Its standard deviation | Heat capacity at 300 K (k) | Mostly |
| --- | --- | --- | --- | --- | --- |
| 1 | 0.18 to 1.30 | 1.55 | 0.57 | 0.998 | Br 74% |
| 2 | 0.19 to 1.43 | 1.63 | 0.74 | 0.998 | Br 67% |
| 3 | 0.30 to 1.48 | 1.76 | 0.73 | 0.997 | Br 67% |
| 4 | 0.32 to 1.57 | 1.59 | 0.72 | 0.997 | Br 69% |
| 5 | 0.37 to 1.59 | 1.84 | 0.71 | 0.997 | Br 69% |
| 6 | 0.45 to 1.64 | 1.49 | 0.89 | 0.996 | Br 68% |
| 7 | 0.49 to 1.65 | 1.50 | 0.90 | 0.996 | Br 69% |
| 8 | 0.56 to 1.68 | 1.59 | 1.04 | 0.996 | Br 69% |
| 9 | 0.58 to 1.71 | 1.22 | 0.69 | 0.995 | Br 70% |
| 10 | 0.59 to 1.75 | 1.20 | 0.64 | 0.995 | Br 68% |
| 11 | 0.87 to 1.88 | 1.24 | 0.89 | 0.994 | Br 66% |
| 12 | 1.09 to 1.94 | 1.27 | 1.08 | 0.994 | Br 69% |
| 13 | 1.22 to 1.98 | 0.84 | 0.36 | 0.993 | Br 71% |
| 14 | 1.43 to 2.02 | 0.80 | 0.24 | 0.993 | Br 70% |
| 15 | 1.82 to 2.04 | 0.82 | 0.20 | 0.992 | Br 66% |
| 16 | 1.87 to 2.08 | 0.71 | 0.21 | 0.992 | Br 63% |
| 17 | 1.89 to 2.16 | 0.79 | 0.21 | 0.991 | Br 63% |
| 18 | 1.93 to 2.20 | 0.72 | 0.25 | 0.991 | Br 63% |
| 19 | 1.98 to 2.25 | 0.75 | 0.24 | 0.990 | Br 62% |
| 20 | 2.00 to 2.31 | 0.77 | 0.19 | 0.990 | Br 62% |
| 21 | 2.01 to 2.35 | 0.68 | 0.20 | 0.990 | Br 60% |
| 22 | 2.03 to 2.37 | 0.68 | 0.19 | 0.989 | Br 60% |
| 23 | 2.07 to 2.37 | 0.70 | 0.15 | 0.989 | Br 60% |
| 24 | 2.11 to 2.40 | 0.68 | 0.20 | 0.989 | Br 61% |
| 25 | 2.17 to 2.45 | 0.59 | 0.19 | 0.988 | Br 61% |
| 26 | 2.18 to 2.54 | 0.41 | 0.29 | 0.987 | Br 57% |
| 27 | 2.24 to 2.65 | 0.62 | 0.26 | 0.987 | Br 68% |
| 28 | 2.35 to 2.70 | 0.67 | 0.27 | 0.986 | Br 68% |
| 29 | 2.45 to 2.77 | 0.73 | 0.28 | 0.986 | Br 69% |
| 30 | 2.49 to 2.82 | 0.76 | 0.34 | 0.985 | Br 71% |
| 31 | 2.51 to 2.87 | 0.70 | 0.28 | 0.985 | Br 68% |
| 32 | 2.54 to 2.90 | 0.74 | 0.33 | 0.984 | Br 69% |
| 33 | 2.58 to 2.93 | 0.64 | 0.31 | 0.984 | Br 69% |
| 34 | 2.62 to 2.97 | 0.57 | 0.30 | 0.984 | Br 71% |
| 35 | 2.68 to 3.00 | 0.61 | 0.20 | 0.983 | Br 73% |
| 36 | 2.72 to 3.03 | 0.69 | 0.27 | 0.983 | Br 75% |
| 37 | 2.75 to 3.05 | 0.62 | 0.29 | 0.982 | Br 73% |
| 38 | 2.77 to 3.07 | 0.65 | 0.32 | 0.982 | Br 77% |
| 39 | 2.81 to 3.08 | 0.83 | 0.24 | 0.981 | Br 83% |
| 40 | 2.83 to 3.11 | 0.80 | 0.21 | 0.981 | Br 83% |
| 41 | 2.86 to 3.13 | 0.81 | 0.21 | 0.981 | Br 84% |
| 42 | 2.90 to 3.16 | 0.78 | 0.19 | 0.980 | Br 82% |
| 43 | 2.96 to 3.20 | 0.75 | 0.14 | 0.980 | Br 83% |
| 44 | 3.03 to 3.25 | 0.71 | 0.13 | 0.979 | Br 77% |
| 45 | 3.07 to 3.27 | 0.70 | 0.13 | 0.979 | Br 78% |
| 46 | 3.08 to 3.30 | 0.72 | 0.14 | 0.979 | Br 81% |
| 47 | 3.11 to 3.33 | 0.72 | 0.19 | 0.978 | Br 78% |
| 48 | 3.12 to 3.36 | 0.70 | 0.18 | 0.978 | Br 78% |
| 49 | 3.13 to 3.40 | 0.71 | 0.18 | 0.977 | Br 80% |
| 50 | 3.14 to 3.42 | 0.75 | 0.21 | 0.977 | Br 82% |
| 51 | 3.16 to 3.45 | 0.69 | 0.25 | 0.977 | Br 80% |
| 52 | 3.20 to 3.53 | 0.73 | 0.16 | 0.976 | Br 77% |
| 53 | 3.29 to 3.68 | 0.74 | 0.17 | 0.976 | Br 76% |
| 54 | 3.36 to 3.70 | 0.67 | 0.23 | 0.975 | Br 75% |
| 55 | 3.36 to 3.76 | 0.72 | 0.22 | 0.974 | Br 73% |
| 56 | 3.37 to 3.87 | 0.72 | 0.18 | 0.973 | Br 76% |
| 57 | 3.38 to 3.91 | 0.76 | 0.19 | 0.972 | Br 79% |
| 58 | 3.49 to 4.01 | 0.66 | 0.11 | 0.972 | Br 77% |
| 59 | 3.56 to 4.04 | 0.67 | 0.14 | 0.971 | Br 77% |
| 60 | 3.60 to 4.05 | 0.68 | 0.12 | 0.970 | Br 79% |
| 61 | 3.62 to 4.09 | 0.67 | 0.09 | 0.970 | Br 82% |
| 62 | 3.65 to 4.11 | 0.67 | 0.08 | 0.969 | Br 80% |
| 63 | 3.67 to 4.12 | 0.68 | 0.06 | 0.969 | Br 84% |
| 64 | 3.71 to 4.13 | 0.68 | 0.08 | 0.969 | Br 83% |
| 65 | 3.73 to 4.16 | 0.67 | 0.11 | 0.968 | Br 76% |
| 66 | 3.95 to 4.18 | 0.63 | 0.13 | 0.966 | Br 55% |
| 67 | 4.09 to 4.32 | 0.67 | 0.19 | 0.963 | Br 45% |
| 68 | 4.20 to 4.38 | 1.09 | 0.23 | 0.962 | Br 57% |
| 69 | 4.27 to 4.49 | 0.98 | 0.19 | 0.960 | Br 52% |
| 70 | 4.28 to 4.57 | 1.11 | 0.27 | 0.958 | Br 61% |
| 71 | 4.35 to 4.60 | 0.78 | 0.21 | 0.957 | Br 78% |
| 72 | 4.52 to 4.63 | 0.62 | 0.12 | 0.956 | Br 92% |
| 73 | 4.56 to 4.63 | 0.68 | 0.21 | 0.956 | Br 94% |
| 74 | 4.57 to 4.66 | 0.72 | 0.21 | 0.956 | Br 93% |
| 75 | 4.58 to 4.68 | 0.78 | 0.22 | 0.955 | Br 91% |
| 76 | 4.59 to 4.71 | 0.81 | 0.23 | 0.955 | Br 90% |
| 77 | 4.60 to 4.72 | 0.82 | 0.18 | 0.955 | Br 90% |
| 78 | 4.63 to 4.81 | 0.82 | 0.17 | 0.954 | Br 93% |
| 79 | 4.65 to 4.84 | 0.93 | 0.26 | 0.953 | Br 84% |
| 80 | 4.66 to 4.85 | 0.92 | 0.21 | 0.953 | Br 83% |
| 81 | 4.66 to 4.87 | 1.04 | 0.26 | 0.952 | Br 68% |
| 82 | 4.68 to 4.90 | 1.13 | 0.27 | 0.952 | Br 60% |
| 83 | 4.70 to 4.91 | 1.28 | 0.23 | 0.951 | Br 55% |
| 84 | 4.73 to 4.93 | 1.32 | 0.20 | 0.951 | Br 57% |
| 85 | 4.79 to 4.96 | 1.22 | 0.21 | 0.950 | Br 48% |
| 86 | 4.89 to 4.98 | 1.23 | 0.23 | 0.949 | Br 43% |
| 87 | 4.96 to 5.02 | 1.08 | 0.25 | 0.948 | Br 43% |
| 88 | 4.97 to 5.08 | 0.95 | 0.29 | 0.948 | Br 42% |
| 89 | 4.99 to 5.10 | 1.14 | 0.23 | 0.947 | Br 46% |
| 90 | 5.00 to 5.30 | 0.93 | 0.23 | 0.946 | Br 40% |
| 91 | 5.00 to 5.36 | 0.98 | 0.19 | 0.945 | Co 41% |
| 92 | 5.03 to 5.40 | 0.95 | 0.22 | 0.944 | Br 39% |
| 93 | 5.05 to 5.46 | 0.94 | 0.18 | 0.943 | Br 38% |
| 94 | 5.07 to 5.49 | 0.97 | 0.19 | 0.942 | Br 39% |
| 95 | 5.14 to 5.57 | 0.93 | 0.20 | 0.941 | Co 41% |
| 96 | 5.18 to 5.75 | 0.86 | 0.21 | 0.938 | Co 35% |
| 97 | 5.21 to 5.80 | 0.88 | 0.19 | 0.937 | Br 34% |
| 98 | 5.25 to 5.84 | 0.87 | 0.20 | 0.935 | Br 35% |
| 99 | 5.46 to 5.95 | 0.69 | 0.14 | 0.932 | Br 36% |
| 100 | 5.73 to 6.02 | 0.62 | 0.14 | 0.928 | Br 35% |
| 101 | 5.77 to 6.13 | 0.68 | 0.07 | 0.926 | Br 31% |
| 102 | 5.80 to 6.33 | 0.66 | 0.08 | 0.924 | Fe 32% |
| 103 | 5.82 to 6.37 | 0.66 | 0.08 | 0.923 | Co 34% |
| 104 | 5.85 to 6.42 | 0.67 | 0.08 | 0.922 | Co 44% |
| 105 | 5.87 to 6.44 | 0.67 | 0.08 | 0.921 | Co 43% |
| 106 | 5.89 to 6.47 | 0.67 | 0.07 | 0.920 | Co 36% |
| 107 | 5.93 to 6.48 | 0.67 | 0.07 | 0.919 | Co 38% |
| 108 | 6.22 to 6.53 | 0.68 | 0.08 | 0.917 | Co 40% |
| 109 | 6.30 to 6.57 | 0.67 | 0.07 | 0.915 | Fe 32% |
| 110 | 6.38 to 6.81 | 0.68 | 0.07 | 0.914 | Fe 37% |
| 111 | 6.45 to 7.01 | 0.64 | 0.07 | 0.911 | Fe 35% |
| 112 | 6.71 to 7.07 | 0.56 | 0.04 | 0.905 | Zn 45% |
| 113 | 7.07 to 7.20 | 0.57 | 0.05 | 0.898 | Zn 51% |
| 114 | 7.27 to 7.43 | 0.47 | 0.03 | 0.892 | Zn 50% |
| 115 | 7.40 to 7.77 | 0.55 | 0.06 | 0.885 | Zn 39% |
| 116 | 7.82 to 8.23 | 0.54 | 0.10 | 0.874 | Zn 50% |
| 117 | 8.12 to 8.36 | 0.44 | 0.02 | 0.868 | Zn 53% |
| 118 | 9.34 to 10.19 | 0.51 | 0.03 | 0.820 | O 66% |
| 119 | 10.19 to 10.79 | 0.55 | 0.03 | 0.793 | O 88% |
| 120 | 12.26 to 12.85 | 0.70 | 0.01 | 0.722 | O 88% |
| 121 | 13.45 to 14.07 | 0.83 | 0.11 | 0.676 | O 88% |
| 122 | 13.95 to 14.78 | 0.59 | 0.10 | 0.657 | O 90% |
| 123 | 15.01 to 15.48 | 0.44 | 0.06 | 0.621 | O 89% |
| 124 | 15.59 to 15.91 | 0.55 | 0.04 | 0.605 | O 91% |
| 125 | 16.99 to 17.32 | 0.55 | 0.09 | 0.553 | O 92% |
| 126 | 17.16 to 17.62 | 0.60 | 0.11 | 0.547 | O 92% |

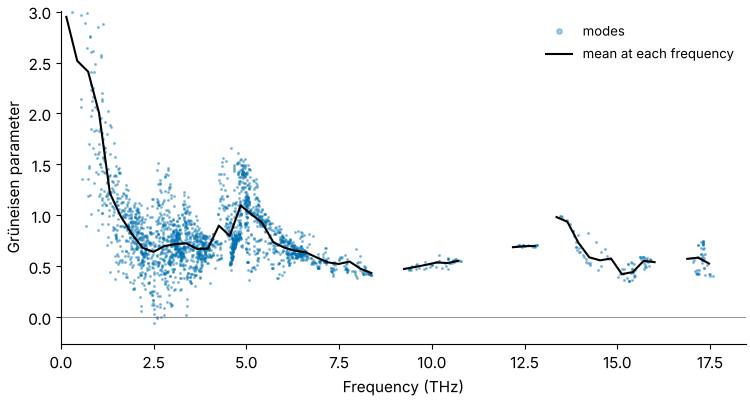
The volume Grüneisen parameters of 2,500 modes of ordering F1-431 picked at random from the mesh, of which 18 lie outside the plot. A positive one softens as the crystal swells. Modes with a negative one hold 0.2% of the heat capacity at 300 K.

#### Expansion to first order

Warming at a fixed cell builds up a thermal pressure, positive in compression, whose slope with temperature is Σ c·γᵢ/V over the modes, where c is a mode's heat capacity. Letting the cell yield turns that into α = S·Σ c·γ/V. At 300 K, Cv = 2.8245 k per atom and V = 23.695 Å³ per atom, so Cv/V = 1.6458 MPa/K.

| Direction | γ, weighted by heat capacity | Thermal pressure's slope (MPa/K) | α (10⁻⁶/K) |
| --- | --- | --- | --- |
| xx | 0.943 | 1.553 | 13.67 |
| yy | 0.992 | 1.633 | 14.95 |
| zz | 0.549 | 0.903 | 26.76 |
| yz | −0.007 | −0.011 | −0.90 |
| xz | −0.005 | −0.009 | 0.85 |
| xy | 0.007 | 0.012 | 0.24 |

The first three add up to a volume coefficient of 55.4×10⁻⁶/K, and the shears are engineering strains. The tensor's principal values are 13.6, 14.9, 26.8×10⁻⁶/K. Zero-point motion alone swells the static cell by 0.52% in volume. The heat capacity at constant pressure adds T·V·α·C·α, which is 0.0359 k per atom at 300 K.

| T (K) | γ = αBV/Cv | α along a (10⁻⁶/K) | along b | along c | α volume | Volume over the static one (%) | Cp (J/(K mol of atoms)) |
| --- | --- | --- | --- | --- | --- | --- | --- |
| 30 | 1.093 | 2.05 | 2.30 | 12.28 | 16.64 | 0.539 | 4.332 |
| 40 | 0.924 | 3.60 | 3.93 | 15.17 | 22.67 | 0.558 | 6.984 |
| 50 | 0.842 | 5.10 | 5.54 | 17.45 | 28.04 | 0.584 | 9.476 |
| 75 | 0.758 | 8.00 | 8.73 | 21.22 | 37.99 | 0.667 | 14.292 |
| 100 | 0.724 | 9.82 | 10.75 | 23.30 | 44.00 | 0.770 | 17.337 |
| 125 | 0.706 | 10.98 | 12.02 | 24.50 | 47.70 | 0.885 | 19.291 |
| 150 | 0.695 | 11.77 | 12.85 | 25.24 | 50.11 | 1.008 | 20.612 |
| 200 | 0.682 | 12.75 | 13.85 | 26.06 | 52.94 | 1.266 | 22.244 |
| 250 | 0.675 | 13.32 | 14.40 | 26.47 | 54.47 | 1.535 | 23.185 |
| 300 | 0.671 | 13.67 | 14.73 | 26.71 | 55.38 | 1.810 | 23.783 |
| 350 | 0.668 | 13.91 | 14.95 | 26.85 | 55.97 | 2.089 | 24.193 |
| 400 | 0.666 | 14.07 | 15.09 | 26.95 | 56.37 | 2.369 | 24.491 |
| 450 | 0.664 | 14.18 | 15.20 | 27.02 | 56.65 | 2.652 | 24.719 |
| 500 | 0.663 | 14.27 | 15.27 | 27.07 | 56.85 | 2.936 | 24.901 |
| 600 | 0.662 | 14.39 | 15.37 | 27.13 | 57.12 | 3.506 | 25.182 |
| 700 | 0.661 | 14.46 | 15.44 | 27.17 | 57.29 | 4.078 | 25.397 |
| 800 | 0.660 | 14.50 | 15.48 | 27.20 | 57.40 | 4.651 | 25.577 |
| 900 | 0.660 | 14.54 | 15.50 | 27.21 | 57.48 | 5.226 | 25.736 |

Under 30 K the mesh is too coarse for the few modes that count. By 1000 K the strain from warming has passed 1.7% in the mean or 3% in one direction, and a theory of first order gives no value.

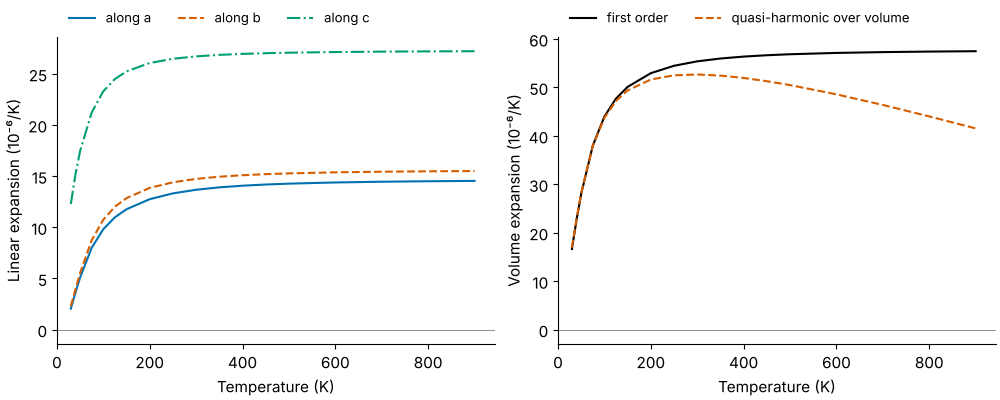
The coefficients of thermal expansion of ordering F1-431, along the conventional cell's axes to first order (left) and of its volume (right). The first-order curves end before the strain from warming passes 1.7% in the mean or 3% in one direction. The quasi-harmonic curve ends where its least free energy leaves the volumes in the fit, or at 1,000 K.

#### The quasi-harmonic approximation over volume

At each of these volumes the cell's shape and the atoms were relaxed in the static potential, and the phonons were calculated again. Energies are in meV per atom, the static one being measured from the static minimum.

| Change (%) | Volume (Å³/atom) | Static energy | Static pressure (GPa) | Lowest mode (THz) | Mean (THz) | Phonons' free energy at 0 K | 300 K | 600 K | 900 K | In the fit |
| --- | --- | --- | --- | --- | --- | --- | --- | --- | --- | --- |
| −3.5 | 22.865 | 2.11 | 0.875 | 0.20 | 4.733 | 29.36 | −33.10 | −177.64 | −361.91 | yes |
| −2.0 | 23.221 | 0.65 | 0.456 | 0.19 | 4.685 | 29.06 | −34.05 | −179.48 | −364.66 | yes |
| −1.0 | 23.458 | 0.15 | 0.213 | 0.18 | 4.656 | 28.88 | −34.67 | −180.68 | −366.45 | yes |
| 0.0 | 23.695 | 0.00 | 0.000 | 0.18 | 4.630 | 28.72 | −35.23 | −181.76 | −368.06 | yes |
| 1.0 | 23.932 | 0.14 | −0.185 | 0.18 | 4.606 | 28.58 | −35.74 | −182.75 | −369.53 | yes |
| 2.0 | 24.168 | 0.54 | −0.344 | 0.17 | 4.586 | 28.45 | −36.22 | −183.68 | −370.92 | yes |
| 3.5 | 24.524 | 1.52 | −0.536 | 0.14 | 4.559 | 28.28 | −36.86 | −184.92 | −372.77 | yes |
| 5.0 | 24.879 | 2.87 | −0.673 | 0.12 | 4.539 | 28.16 | −37.38 | −185.94 | −374.28 | yes |
| 7.0 | 25.353 | 5.03 | −0.763 | 0.02i | 4.524 | 28.06 | −37.77 | −186.68 | −375.37 | no |
| 9.5 | 25.946 | 6.46 | −0.205 | 0.05i | 4.598 | 28.52 | −36.08 | −183.40 | −370.49 | no |

Modes that are imaginary or under 0.1 THz are left out of the sums, and take their entropy with them. So the fit uses the longest run of volumes round the static one in which a real lowest mode keeps a third of its frequency, the share that is left out changes by under 0.05%, the cell relaxed, and the results lie on smooth curves.

The static energy is fitted by a third-order Birch–Murnaghan curve, which gives the calculated pressures within 0.01 GPa, and the phonons' free energy by a parabola, which misses it at 300 K by at most 0.016 meV per atom. Their sum F is least at the equilibrium volume. There B = V·∂²F/∂V², α = (∂s/∂V)/B with s the entropy, and Cp = Cv + T·V·B·α².

| T (K) | Volume (Å³/atom) | B (GPa) | α volume (10⁻⁶/K) | The same to first order | Cp (J/(K mol of atoms)) |
| --- | --- | --- | --- | --- | --- |
| 0 | 23.8159 | 19.6 | 0.0 | 0.0 | 0.000 |
| 50 | 23.8320 | 19.4 | 28.2 | 28.0 | 9.516 |
| 75 | 23.8517 | 19.3 | 37.9 | 38.0 | 14.331 |
| 100 | 23.8763 | 19.2 | 43.7 | 44.0 | 17.368 |
| 125 | 23.9035 | 19.0 | 47.2 | 47.7 | 19.313 |
| 150 | 23.9327 | 18.9 | 49.4 | 50.1 | 20.624 |
| 200 | 23.9931 | 18.7 | 51.6 | 52.9 | 22.235 |
| 250 | 24.0561 | 18.4 | 52.5 | 54.5 | 23.152 |
| 300 | 24.1195 | 18.2 | 52.7 | 55.4 | 23.725 |
| 350 | 24.1830 | 18.1 | 52.4 | 56.0 | 24.106 |
| 400 | 24.2459 | 17.9 | 52.0 | 56.4 | 24.373 |
| 450 | 24.3088 | 17.8 | 51.3 | 56.6 | 24.568 |
| 500 | 24.3708 | 17.7 | 50.5 | 56.9 | 24.715 |
| 600 | 24.4916 | 17.5 | 48.6 | 57.1 | 24.916 |
| 700 | 24.6084 | 17.4 | 46.4 | 57.3 | 25.042 |
| 800 | 24.7197 | 17.5 | 44.0 | 57.4 | 25.123 |
| 900 | 24.8259 | 17.6 | 41.5 | 57.5 | 25.174 |

By 1000 K the least free energy has left the volumes in the fit, and no value is given.

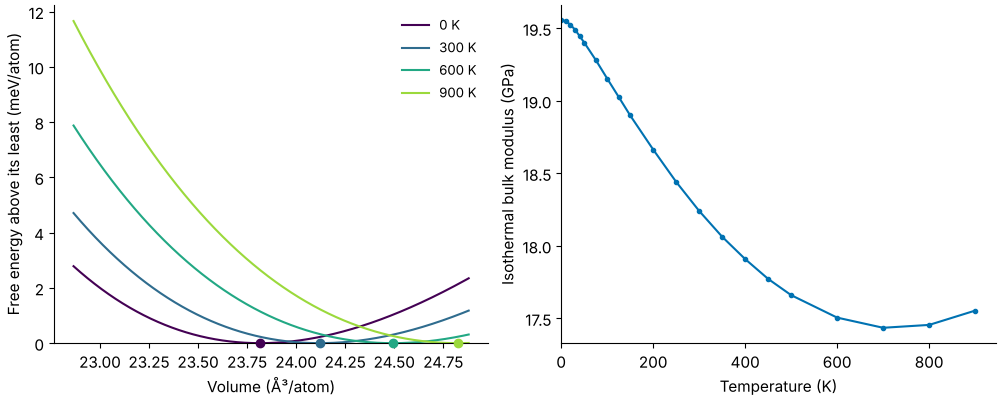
The fitted quasi-harmonic free energy of ordering F1-431 against volume, each curve measured from its own lowest value, with a dot on each minimum that lies inside the range (left). The bulk modulus is the curvature at the minimum (right).

#### Error bars

The first-order calculation was repeated with a supercell of 798 atoms, a mesh of 10×10×2 and strains of ±1.0%. Its lowest mode is 0.20 THz. At 300 K the two runs give the following.

| Run | α along a (10⁻⁶/K) | along b | along c | α volume | γ = αBV/Cv | Static B (GPa) | Cp (J/(K mol of atoms)) | Entropy (J/(K mol of atoms)) |
| --- | --- | --- | --- | --- | --- | --- | --- | --- |
| Main | 13.67 | 14.73 | 26.71 | 55.38 | 0.67 | 19.93 | 23.78 | 37.87 |
| Repeated | 13.94 | 14.96 | 27.14 | 56.12 | 0.68 | 19.94 | 23.79 | 37.87 |

The fit over volume was repeated without an outer volume.

| Fit | B (GPa) | α volume (10⁻⁶/K) |
| --- | --- | --- |
| All volumes | 18.24 | 52.68 |
| Without the smallest | 18.38 | 52.36 |
| Without the largest | 18.28 | 52.99 |

The potential was tested against r²SCAN+rVV10 (with parallel spins, and U = 2.30 eV on Co and 2.10 eV on Fe, from the calculation of U) in a cell of 42 atoms of ordering F1-431, at rest and with every atom moved at random by about 0.06 Å along each axis, one way and then the opposite way. The part of the forces that changes sign is harmonic, and the part that keeps its sign is anharmonic.

| Part | DFT's rms force (eV/Å) | The potential's over DFT's, by least squares | Rms miss |
| --- | --- | --- | --- |
| Harmonic | 0.4789 | 1.00 | 5% |
| Anharmonic | 0.1077 | 1.01 | 4% |

Scaling each set of constants to match DFT gives a further row. The expansion goes as the cubic constants over the square of the harmonic ones, γ as their plain ratio, B as the harmonic ones, and the entropy as −1.5R times their logarithm.

| Value | Source | Arithmetic | Change |
| --- | --- | --- | --- |
| Volume expansion, first order (10⁻⁶/K) | supercell, mesh and strain | 56.12 − 55.38 | 0.74 |
| Volume expansion, first order (10⁻⁶/K) | the two theories | 52.68 − 55.38 | −2.70 |
| Volume expansion, first order (10⁻⁶/K) | the overall force ratio to DFT | 55.38 × (1.00²/1.01 − 1) | −0.55 |
| Volume expansion, quasi-harmonic over volume (10⁻⁶/K) | the two theories | 55.38 − 52.68 | 2.70 |
| Volume expansion, quasi-harmonic over volume (10⁻⁶/K) | the fit's range | 52.36 − 52.68 | −0.32 |
| Volume expansion, quasi-harmonic over volume (10⁻⁶/K) | the overall force ratio to DFT | 52.68 × (1.00²/1.01 − 1) | −0.52 |
| Grüneisen parameter, αBV/Cv | supercell, mesh and strain | 0.68 − 0.67 | 0.01 |
| Grüneisen parameter, αBV/Cv | the two theories | −2.70 × 0.0121, which is BV/Cv in 10⁶ K | −0.03 |
| Grüneisen parameter, αBV/Cv | the overall force ratio to DFT | 0.67 × (1.00/1.01 − 1) | −0.01 |
| Cp (J/(K mol of atoms)) | supercell, mesh and strain | 23.79 − 23.78 | 0.01 |
| Cp (J/(K mol of atoms)) | the expansion's bar | 2 × 2.85/55.38 × 0.30, which is Cp − Cv | 0.03 |
| Vibrational entropy (J/(K mol of atoms)) | supercell, mesh and strain | 37.87 − 37.87 | 0.00 |
| Vibrational entropy (J/(K mol of atoms)) | the overall force ratio to DFT | 1.5R × ln 1.00 | 0.00 |
| Static bulk modulus (GPa) | supercell, mesh and strain | 19.94 − 19.93 | 0.01 |
| Static bulk modulus (GPa) | the overall force ratio to DFT | 19.93 × (1/1.00 − 1) | 0.00 |
| Bulk modulus, quasi-harmonic over volume (GPa) | the fit's range | 18.38 − 18.24 | 0.14 |
| Bulk modulus, quasi-harmonic over volume (GPa) | the overall force ratio to DFT | 18.24 × (1/1.00 − 1) | 0.00 |

A value's bar is the root of the sum of the squares of its changes, and at least one in the last place that is printed.

### Ordering F1-1

The ordering (P1, 42 atoms) was taken from DFT and relaxed again in the learned potential, since phonons need a structure at rest in the forces that are used. Its volume went from 23.622 to 23.691 Å³ per atom, a change of 0.3%, and the furthest that an atom moved within the cell was 0.125 Å. The conventional cell is then a = 6.456, b = 6.452 and c = 27.626 Å, with α = 88.9°, β = 86.6° and γ = 60.0°.

The force constants come from moving each of the 42 atoms of the primitive cell by ±0.02 Å along three axes, in a supercell of 1680 atoms. On a mesh of 12×12×2 wave vectors, which avoids Γ, the frequencies reach 17.56 THz and average 4.64 THz. The lowest is 0.18 THz, so none is imaginary.

The mesh's modes are spread as follows, per atom of the crystal. Each mode is divided among the elements by their shares of its kinetic energy.

| Frequency (THz) | All | O | Fe | Co | Zn | Br |
| --- | --- | --- | --- | --- | --- | --- |
| 0.00 to 0.59 | 0.0127 | 0.0002 | 0.0013 | 0.0013 | 0.0015 | 0.0085 |
| 0.59 to 1.17 | 0.1040 | 0.0011 | 0.0084 | 0.0092 | 0.0123 | 0.0730 |
| 1.17 to 1.76 | 0.1759 | 0.0016 | 0.0152 | 0.0164 | 0.0215 | 0.1212 |
| 1.76 to 2.34 | 0.2941 | 0.0019 | 0.0341 | 0.0372 | 0.0323 | 0.1886 |
| 2.34 to 2.93 | 0.2841 | 0.0027 | 0.0268 | 0.0209 | 0.0413 | 0.1924 |
| 2.93 to 3.51 | 0.4301 | 0.0020 | 0.0254 | 0.0262 | 0.0305 | 0.3460 |
| 3.51 to 4.10 | 0.2741 | 0.0016 | 0.0139 | 0.0171 | 0.0328 | 0.2088 |
| 4.10 to 4.68 | 0.1991 | 0.0010 | 0.0063 | 0.0035 | 0.0165 | 0.1719 |
| 4.68 to 5.27 | 0.4117 | 0.0009 | 0.0828 | 0.0982 | 0.0115 | 0.2183 |
| 5.27 to 5.85 | 0.1708 | 0.0013 | 0.0432 | 0.0442 | 0.0187 | 0.0635 |
| 5.85 to 6.44 | 0.1941 | 0.0012 | 0.0508 | 0.0624 | 0.0235 | 0.0562 |
| 6.44 to 7.03 | 0.1076 | 0.0009 | 0.0354 | 0.0202 | 0.0219 | 0.0292 |
| 7.03 to 7.61 | 0.0651 | 0.0022 | 0.0053 | 0.0003 | 0.0360 | 0.0212 |
| 7.61 to 8.20 | 0.0384 | 0.0017 | 0.0040 | 0.0000 | 0.0248 | 0.0078 |
| 8.20 to 8.78 | 0.0238 | 0.0019 | 0.0004 | 0.0000 | 0.0151 | 0.0064 |
| 9.37 to 9.95 | 0.0096 | 0.0071 | 0.0002 | 0.0000 | 0.0020 | 0.0003 |
| 9.95 to 10.54 | 0.0142 | 0.0118 | 0.0002 | 0.0000 | 0.0020 | 0.0002 |
| 10.54 to 11.12 | 0.0175 | 0.0162 | 0.0001 | 0.0000 | 0.0010 | 0.0002 |
| 11.12 to 11.71 | 0.0063 | 0.0059 | 0.0000 | 0.0000 | 0.0003 | 0.0000 |
| 11.71 to 12.29 | 0.0106 | 0.0092 | 0.0000 | 0.0000 | 0.0012 | 0.0001 |
| 12.29 to 12.88 | 0.0132 | 0.0116 | 0.0001 | 0.0000 | 0.0014 | 0.0001 |
| 13.47 to 14.05 | 0.0245 | 0.0216 | 0.0010 | 0.0000 | 0.0018 | 0.0001 |
| 14.05 to 14.64 | 0.0258 | 0.0234 | 0.0006 | 0.0000 | 0.0017 | 0.0001 |
| 14.64 to 15.22 | 0.0212 | 0.0192 | 0.0003 | 0.0000 | 0.0016 | 0.0001 |
| 15.22 to 15.81 | 0.0205 | 0.0188 | 0.0004 | 0.0000 | 0.0013 | 0.0001 |
| 15.81 to 16.39 | 0.0033 | 0.0031 | 0.0000 | 0.0000 | 0.0002 | 0.0000 |
| 16.98 to 17.56 | 0.0476 | 0.0441 | 0.0009 | 0.0000 | 0.0026 | 0.0001 |

#### Heat capacity and entropy

With x = hν/kT, a mode adds k·x²eˣ/(eˣ − 1)² to the heat capacity, k[x/(eˣ − 1) − ln(1 − e⁻ˣ)] to the entropy, and hν/2 + kT ln(1 − e⁻ˣ) to the free energy. These are averaged over the mesh, and given per atom. The mean square frequency is 31.64 THz², which corresponds to a Debye temperature of (h/k)·√(5⟨ν²⟩/3) = 349 K.

| T (K) | Free energy (meV) | Energy (meV) | Entropy (k) | Cv (k) | Cv (J/(g K)) |
| --- | --- | --- | --- | --- | --- |
| 0 | 28.81 | 28.81 | 0.0000 | 0.0000 | 0.0000 |
| 30 | 28.61 | 29.25 | 0.2461 | 0.5269 | 0.0642 |
| 40 | 28.32 | 29.84 | 0.4409 | 0.8421 | 0.1026 |
| 50 | 27.85 | 30.70 | 0.6612 | 1.1380 | 0.1386 |
| 75 | 25.80 | 33.81 | 1.2392 | 1.7104 | 0.2084 |
| 100 | 22.53 | 37.91 | 1.7848 | 2.0725 | 0.2525 |
| 125 | 18.15 | 42.65 | 2.2740 | 2.3045 | 0.2807 |
| 150 | 12.77 | 47.79 | 2.7089 | 2.4606 | 0.2998 |
| 200 | −0.54 | 58.84 | 3.4457 | 2.6510 | 0.3230 |
| 250 | −16.73 | 70.52 | 4.0498 | 2.7578 | 0.3360 |
| 300 | −35.30 | 82.55 | 4.5588 | 2.8232 | 0.3439 |
| 350 | −55.91 | 94.81 | 4.9974 | 2.8658 | 0.3491 |
| 400 | −78.29 | 107.23 | 5.3821 | 2.8949 | 0.3527 |
| 450 | −102.23 | 119.75 | 5.7243 | 2.9156 | 0.3552 |
| 500 | −127.57 | 132.34 | 6.0324 | 2.9309 | 0.3571 |
| 600 | −181.93 | 157.70 | 6.5687 | 2.9512 | 0.3595 |
| 700 | −240.55 | 183.19 | 7.0246 | 2.9638 | 0.3611 |
| 800 | −302.83 | 208.76 | 7.4210 | 2.9721 | 0.3621 |
| 900 | −368.32 | 234.40 | 7.7714 | 2.9779 | 0.3628 |
| 1000 | −436.66 | 260.08 | 8.0854 | 2.9820 | 0.3633 |

#### Stiffness

The cell was strained by ±0.6% in each of the six Voigt directions, with shears as engineering strains, and its atoms were relaxed each time. x, y and z are the Cartesian axes in which the conventional cell's unit vectors are a = (1.000, 0.000, −0.002), b = (0.500, 0.866, 0.000), c = (0.061, −0.014, 0.998). Stresses are in GPa, and positive in tension.

| Strain | xx | yy | zz | yz | xz | xy | Energy (meV/atom) | Largest shift (Å) |
| --- | --- | --- | --- | --- | --- | --- | --- | --- |
| +xx | 0.412 | 0.150 | 0.050 | 0.002 | −0.002 | 0.002 | 0.186 | 0.020 |
| −xx | −0.423 | −0.158 | −0.053 | −0.002 | 0.002 | −0.004 | 0.189 | 0.021 |
| +yy | 0.153 | 0.403 | 0.045 | −0.002 | −0.003 | −0.010 | 0.182 | 0.031 |
| −yy | −0.155 | −0.421 | −0.049 | 0.001 | 0.002 | 0.008 | 0.188 | 0.025 |
| +zz | 0.048 | 0.043 | 0.139 | −0.001 | −0.001 | 0.001 | 0.066 | 0.019 |
| −zz | −0.054 | −0.051 | −0.157 | 0.001 | 0.001 | −0.001 | 0.071 | 0.018 |
| +yz | 0.001 | −0.003 | −0.003 | 0.029 | 0.000 | −0.003 | 0.015 | 0.026 |
| −yz | −0.002 | 0.000 | −0.001 | −0.030 | −0.001 | 0.001 | 0.016 | 0.019 |
| +xz | −0.002 | −0.003 | −0.003 | 0.001 | 0.031 | −0.001 | 0.016 | 0.020 |
| −xz | 0.003 | 0.001 | −0.001 | −0.001 | −0.033 | −0.001 | 0.017 | 0.014 |
| +xy | 0.002 | −0.010 | 0.000 | −0.004 | −0.001 | 0.134 | 0.059 | 0.028 |
| −xy | −0.005 | 0.008 | −0.001 | 0.002 | 0.000 | −0.136 | 0.063 | 0.022 |

Each column of the stiffness is the difference between two such stresses over 0.012. So C₁₁ = (0.412 − (−0.423))/0.012 = 69.5 GPa. Making the matrix symmetric and giving it the relaxed structure's symmetry changes no entry by more than 0.1 GPa.

| C (GPa) | xx | yy | zz | yz | xz | xy |
| --- | --- | --- | --- | --- | --- | --- |
| xx | 69.5 | 25.7 | 8.6 | 0.3 | −0.4 | 0.5 |
| yy | 25.7 | 68.7 | 7.8 | −0.3 | −0.4 | −1.5 |
| zz | 8.6 | 7.8 | 24.7 | −0.1 | −0.2 | 0.1 |
| yz | 0.3 | −0.3 | −0.1 | 4.8 | 0.1 | −0.4 |
| xz | −0.4 | −0.4 | −0.2 | 0.1 | 5.3 | 0.0 |
| xy | 0.5 | −1.5 | 0.1 | −0.4 | 0.0 | 22.5 |

Its least eigenvalue is 4.8 GPa, so it resists every strain. Its inverse is the compliance S, and one over the sum of S's upper left nine entries is the static bulk modulus under even pressure, 19.8 GPa.

#### Grüneisen parameters

The force constants were calculated again in each of the twelve strained cells. A mode with eigenvector e and angular frequency ω then has γᵢ = −⟨e|∂D/∂εᵢ|e⟩/(2ω²) = −∂ln ω/∂εᵢ, where D is the dynamical matrix, and its volume parameter is the mean of γ along x, y and z. The optical modes at Γ are these. Modes within 0.005 THz share their mean. No separate long-range electric term is added to the phonons, so the splitting of longitudinal from transverse optical modes is missing at Γ and rough near it.

| Mode | THz | Mostly | γ xx | γ yy | γ zz | γ volume |
| --- | --- | --- | --- | --- | --- | --- |
| 4 | 0.32 | Br 57% | 3.87 | 3.85 | 11.41 | 6.38 |
| 5 | 0.33 | Br 61% | 2.02 | 3.29 | 10.05 | 5.12 |
| 6 | 0.35 | Br 73% | 3.17 | 2.56 | 9.96 | 5.23 |
| 7 | 0.38 | Br 71% | 2.05 | 3.27 | 9.67 | 5.00 |
| 8 | 0.53 | Br 70% | 3.41 | 1.96 | 9.90 | 5.09 |
| 9 | 0.54 | Br 71% | 2.09 | 3.18 | 10.16 | 5.14 |
| 10 | 0.71 | Br 67% | 3.80 | 5.04 | 10.21 | 6.35 |
| 11 | 0.71 | Br 64% | 5.09 | 11.16 | 10.87 | 9.04 |
| 12 | 0.80 | Br 73% | 3.47 | 3.14 | 9.75 | 5.45 |
| 13 | 1.11 | Br 78% | 2.54 | 2.44 | 6.18 | 3.72 |
| 14 | 1.16 | Br 77% | 1.73 | 2.76 | 5.47 | 3.32 |
| 15 | 1.50 | Br 65% | 0.61 | 0.28 | 0.55 | 0.48 |
| 16 | 1.86 | Br 48% | −0.29 | 1.34 | 1.03 | 0.70 |
| 17 | 2.09 | Br 82% | 2.57 | 1.90 | −0.14 | 1.44 |
| 18 | 2.15 | Br 62% | 1.38 | 0.77 | 0.41 | 0.85 |
| 19 | 2.22 | Br 49% | 1.01 | 0.37 | 0.43 | 0.60 |
| 20 | 2.30 | Br 53% | 0.92 | 0.88 | −0.02 | 0.59 |
| 21 | 2.31 | Br 53% | 0.79 | 0.84 | 0.01 | 0.55 |
| 22 | 2.37 | Br 60% | 0.71 | 1.88 | 0.17 | 0.92 |
| 23 | 2.38 | Br 48% | 0.93 | 0.97 | −0.21 | 0.57 |
| 24 | 2.40 | Br 49% | 0.86 | 1.16 | 0.05 | 0.69 |
| 25 | 2.40 | Br 49% | 1.02 | 1.01 | −0.07 | 0.66 |
| 26 | 2.41 | Br 47% | 0.99 | 0.99 | 0.05 | 0.68 |
| 27 | 2.49 | Zn 48% | −0.04 | 0.80 | 0.52 | 0.43 |
| 28 | 2.65 | Br 63% | 0.64 | 1.58 | 0.28 | 0.83 |
| 29 | 2.79 | Br 59% | 0.90 | 1.17 | 0.03 | 0.70 |
| 30 | 2.85 | Br 97% | 0.38 | 0.34 | 0.65 | 0.46 |
| 31 | 2.85 | Br 99% | 0.34 | 0.43 | 0.71 | 0.49 |
| 32 | 2.88 | Br 95% | 0.46 | 0.37 | 0.80 | 0.54 |
| 33 | 2.89 | Br 98% | 0.42 | 0.49 | 0.87 | 0.60 |
| 34 | 2.94 | Br 69% | 0.71 | 0.78 | 0.56 | 0.68 |
| 35 | 2.96 | Br 86% | 0.59 | 0.47 | 0.83 | 0.63 |
| 36 | 2.96 | Br 80% | 0.59 | 0.47 | 0.83 | 0.63 |
| 37 | 2.97 | Br 97% | 0.58 | 0.31 | 0.83 | 0.57 |
| 38 | 2.98 | Br 85% | 0.31 | 0.80 | 0.94 | 0.68 |
| 39 | 2.98 | Br 78% | 0.70 | 0.11 | 0.90 | 0.57 |
| 40 | 2.99 | Br 79% | 0.23 | 0.68 | 0.95 | 0.62 |
| 41 | 3.06 | Br 75% | 0.75 | 0.57 | 0.71 | 0.68 |
| 42 | 3.06 | Br 78% | 0.75 | 0.57 | 0.71 | 0.68 |
| 43 | 3.08 | Br 67% | 0.51 | 0.55 | 0.69 | 0.58 |
| 44 | 3.08 | Br 73% | 0.51 | 0.55 | 0.69 | 0.58 |
| 45 | 3.09 | Br 75% | 0.67 | 0.43 | 0.90 | 0.67 |
| 46 | 3.12 | Br 80% | 0.76 | 0.70 | 0.83 | 0.76 |
| 47 | 3.13 | Br 80% | 0.50 | 0.83 | 0.85 | 0.73 |
| 48 | 3.15 | Br 81% | 0.49 | 0.97 | 1.07 | 0.84 |
| 49 | 3.16 | Br 76% | 0.96 | 0.43 | 1.03 | 0.81 |
| 50 | 3.19 | Br 92% | −0.07 | 0.32 | 0.50 | 0.25 |
| 51 | 3.25 | Br 48% | 0.20 | 0.98 | 0.57 | 0.58 |
| 52 | 3.56 | Br 55% | 0.95 | 1.11 | 0.03 | 0.70 |
| 53 | 3.70 | Zn 70% | 1.31 | 0.46 | −0.21 | 0.52 |
| 54 | 3.75 | Br 86% | 1.08 | 1.06 | 0.16 | 0.77 |
| 55 | 3.76 | Br 87% | 1.08 | 1.06 | 0.16 | 0.77 |
| 56 | 3.76 | Br 83% | 1.08 | 1.06 | 0.16 | 0.77 |
| 57 | 3.76 | Br 88% | 1.08 | 1.06 | 0.16 | 0.77 |
| 58 | 3.77 | Br 87% | 1.07 | 1.16 | 0.22 | 0.82 |
| 59 | 3.78 | Br 88% | 1.14 | 1.04 | 0.20 | 0.79 |
| 60 | 3.79 | Br 91% | 1.26 | 1.21 | 0.28 | 0.91 |
| 61 | 3.79 | Br 91% | 1.26 | 1.21 | 0.28 | 0.91 |
| 62 | 3.83 | Br 76% | 0.56 | 0.64 | 0.22 | 0.47 |
| 63 | 3.85 | Br 85% | 0.85 | 0.62 | 0.23 | 0.57 |
| 64 | 3.86 | Br 84% | 0.71 | 0.78 | 0.23 | 0.58 |
| 65 | 3.86 | Br 84% | 0.71 | 0.78 | 0.23 | 0.58 |
| 66 | 3.88 | Br 72% | 0.49 | 0.63 | 0.49 | 0.53 |
| 67 | 3.99 | Br 63% | 1.18 | 1.64 | 1.00 | 1.27 |
| 68 | 4.13 | Br 48% | 0.62 | 0.48 | 0.33 | 0.48 |
| 69 | 4.52 | Br 96% | 1.01 | 1.00 | 0.32 | 0.78 |
| 70 | 4.52 | Br 100% | 1.01 | 1.00 | 0.32 | 0.78 |
| 71 | 4.56 | Br 60% | 2.42 | 2.19 | 0.37 | 1.66 |
| 72 | 4.56 | Br 60% | 2.21 | 2.36 | 0.38 | 1.65 |
| 73 | 4.58 | Br 99% | 1.00 | 0.98 | 0.33 | 0.77 |
| 74 | 4.59 | Br 96% | 1.07 | 1.07 | 0.30 | 0.81 |
| 75 | 4.60 | Br 83% | 0.76 | 0.56 | 0.41 | 0.58 |
| 76 | 4.65 | Br 69% | 1.20 | 0.73 | 0.56 | 0.83 |
| 77 | 4.67 | Br 93% | 0.87 | 0.84 | 0.48 | 0.73 |
| 78 | 4.67 | Br 95% | 0.87 | 0.84 | 0.48 | 0.73 |
| 79 | 4.67 | Br 97% | 0.87 | 0.84 | 0.48 | 0.73 |
| 80 | 4.70 | Br 52% | 2.28 | 2.42 | 0.31 | 1.67 |
| 81 | 4.72 | Br 58% | 2.23 | 2.17 | 0.51 | 1.64 |
| 82 | 4.75 | Br 99% | 0.70 | 0.63 | 0.88 | 0.74 |
| 83 | 4.81 | Fe 52% | 2.18 | 2.09 | 0.27 | 1.51 |
| 84 | 4.83 | Fe 52% | 2.34 | 2.27 | 0.45 | 1.69 |
| 85 | 4.93 | Fe 39% | 1.32 | 0.97 | 0.49 | 0.93 |
| 86 | 4.94 | Fe 42% | 1.36 | 0.99 | 0.50 | 0.95 |
| 87 | 4.95 | Fe 41% | 0.84 | 1.42 | 0.50 | 0.92 |
| 88 | 4.96 | Fe 43% | 1.32 | 1.28 | 0.62 | 1.07 |
| 89 | 5.04 | Co 72% | 1.25 | 0.85 | 0.55 | 0.88 |
| 90 | 5.05 | Co 72% | 0.83 | 1.19 | 0.58 | 0.87 |
| 91 | 5.11 | Br 53% | 1.44 | −0.26 | −0.45 | 0.24 |
| 92 | 5.30 | Fe 49% | 1.45 | 0.45 | 0.34 | 0.75 |
| 93 | 5.59 | Co 39% | 1.41 | 0.83 | 0.42 | 0.89 |
| 94 | 5.59 | Co 39% | 1.41 | 0.83 | 0.42 | 0.89 |
| 95 | 5.61 | Co 38% | 0.87 | 1.37 | 0.43 | 0.89 |
| 96 | 5.61 | Co 40% | 0.87 | 1.37 | 0.43 | 0.89 |
| 97 | 5.66 | Co 65% | 1.56 | 0.62 | 0.37 | 0.85 |
| 98 | 5.68 | Co 63% | 0.89 | 1.32 | 0.46 | 0.89 |
| 99 | 5.68 | Co 64% | 0.89 | 1.32 | 0.46 | 0.89 |
| 100 | 5.72 | Co 65% | 1.10 | 1.13 | 0.53 | 0.92 |
| 101 | 5.75 | Zn 47% | 0.56 | −0.08 | 0.18 | 0.22 |
| 102 | 5.77 | Fe 62% | 0.79 | 1.36 | 0.43 | 0.86 |
| 103 | 5.78 | Fe 58% | 1.69 | 0.40 | 0.47 | 0.85 |
| 104 | 5.79 | Fe 62% | 0.42 | 1.72 | 0.47 | 0.87 |
| 105 | 5.80 | Fe 60% | 1.29 | 0.81 | 0.51 | 0.87 |
| 106 | 5.85 | Br 49% | 0.96 | 0.68 | 0.45 | 0.70 |
| 107 | 6.06 | Zn 55% | 1.03 | 0.87 | 0.10 | 0.67 |
| 108 | 6.58 | Co 49% | 1.16 | 1.09 | 0.03 | 0.76 |
| 109 | 6.67 | Zn 45% | 0.71 | 0.45 | 0.31 | 0.49 |
| 110 | 6.92 | Fe 42% | 1.18 | 1.24 | 0.02 | 0.82 |
| 111 | 7.11 | Fe 51% | 1.13 | 1.14 | 0.06 | 0.78 |
| 112 | 7.23 | Zn 64% | 0.74 | 0.32 | 0.25 | 0.44 |
| 113 | 7.33 | Zn 55% | 0.63 | 0.16 | 0.08 | 0.29 |
| 114 | 7.39 | Zn 53% | 0.74 | 0.42 | 0.09 | 0.42 |
| 115 | 7.53 | Zn 46% | 0.79 | 0.62 | 0.03 | 0.48 |
| 116 | 8.15 | Zn 76% | 0.61 | 0.61 | 0.15 | 0.45 |
| 117 | 8.61 | Zn 62% | 0.58 | −0.53 | −0.17 | −0.04 |
| 118 | 9.51 | O 70% | 0.91 | −0.11 | −0.13 | 0.22 |
| 119 | 11.11 | O 94% | 0.77 | 0.44 | −0.13 | 0.36 |
| 120 | 11.90 | O 85% | 0.83 | 1.23 | 0.46 | 0.84 |
| 121 | 13.68 | O 85% | 1.07 | 1.61 | 0.13 | 0.94 |
| 122 | 14.07 | O 91% | 0.91 | 0.54 | 0.13 | 0.53 |
| 123 | 14.45 | O 91% | 0.56 | 0.94 | 0.33 | 0.61 |
| 124 | 15.49 | O 93% | 0.79 | 1.25 | 0.27 | 0.77 |
| 125 | 17.49 | O 97% | 0.79 | 1.22 | 0.09 | 0.70 |
| 126 | 17.58 | O 90% | 0.56 | 0.63 | 0.17 | 0.46 |

Over the whole mesh, with the branches numbered by frequency at each wave vector:

| Branch | Range (THz) | Mean γ | Its standard deviation | Heat capacity at 300 K (k) | Mostly |
| --- | --- | --- | --- | --- | --- |
| 1 | 0.18 to 1.12 | 4.24 | 2.30 | 0.999 | Br 71% |
| 2 | 0.20 to 1.41 | 2.08 | 1.35 | 0.998 | Br 67% |
| 3 | 0.30 to 1.51 | 2.19 | 1.19 | 0.997 | Br 69% |
| 4 | 0.32 to 1.56 | 2.06 | 0.73 | 0.997 | Br 68% |
| 5 | 0.37 to 1.61 | 2.23 | 0.69 | 0.997 | Br 70% |
| 6 | 0.43 to 1.64 | 1.97 | 0.93 | 0.997 | Br 68% |
| 7 | 0.50 to 1.65 | 1.92 | 1.03 | 0.996 | Br 70% |
| 8 | 0.55 to 1.70 | 1.86 | 1.01 | 0.996 | Br 70% |
| 9 | 0.59 to 1.74 | 1.91 | 1.08 | 0.996 | Br 70% |
| 10 | 0.60 to 1.76 | 1.82 | 0.78 | 0.995 | Br 71% |
| 11 | 0.75 to 1.78 | 1.62 | 1.21 | 0.995 | Br 67% |
| 12 | 0.88 to 1.92 | 1.43 | 0.89 | 0.994 | Br 68% |
| 13 | 1.09 to 1.98 | 1.45 | 1.08 | 0.994 | Br 69% |
| 14 | 1.17 to 2.01 | 1.22 | 0.43 | 0.993 | Br 69% |
| 15 | 1.51 to 2.04 | 0.93 | 0.27 | 0.993 | Br 65% |
| 16 | 1.86 to 2.06 | 0.95 | 0.20 | 0.992 | Br 66% |
| 17 | 1.89 to 2.14 | 1.02 | 0.25 | 0.991 | Br 70% |
| 18 | 1.91 to 2.22 | 0.83 | 0.18 | 0.991 | Br 65% |
| 19 | 1.95 to 2.26 | 0.85 | 0.20 | 0.990 | Br 64% |
| 20 | 1.98 to 2.29 | 0.86 | 0.16 | 0.990 | Br 64% |
| 21 | 2.00 to 2.30 | 0.74 | 0.16 | 0.990 | Br 61% |
| 22 | 2.02 to 2.37 | 0.77 | 0.13 | 0.989 | Br 62% |
| 23 | 2.03 to 2.38 | 0.77 | 0.14 | 0.989 | Br 62% |
| 24 | 2.09 to 2.39 | 0.78 | 0.16 | 0.989 | Br 61% |
| 25 | 2.10 to 2.42 | 0.71 | 0.18 | 0.989 | Br 60% |
| 26 | 2.18 to 2.48 | 0.71 | 0.33 | 0.988 | Br 62% |
| 27 | 2.23 to 2.56 | 0.56 | 0.25 | 0.987 | Br 58% |
| 28 | 2.28 to 2.67 | 0.67 | 0.26 | 0.987 | Br 62% |
| 29 | 2.38 to 2.83 | 0.62 | 0.26 | 0.986 | Br 63% |
| 30 | 2.47 to 2.89 | 0.51 | 0.32 | 0.985 | Br 67% |
| 31 | 2.48 to 2.92 | 0.60 | 0.28 | 0.985 | Br 69% |
| 32 | 2.51 to 2.93 | 0.63 | 0.24 | 0.984 | Br 70% |
| 33 | 2.54 to 2.97 | 0.64 | 0.23 | 0.984 | Br 70% |
| 34 | 2.61 to 2.99 | 0.64 | 0.29 | 0.984 | Br 71% |
| 35 | 2.69 to 3.01 | 0.77 | 0.32 | 0.983 | Br 74% |
| 36 | 2.71 to 3.02 | 0.72 | 0.36 | 0.983 | Br 75% |
| 37 | 2.73 to 3.03 | 0.85 | 0.32 | 0.982 | Br 84% |
| 38 | 2.76 to 3.05 | 0.94 | 0.33 | 0.982 | Br 84% |
| 39 | 2.78 to 3.07 | 0.77 | 0.22 | 0.982 | Br 80% |
| 40 | 2.79 to 3.08 | 0.76 | 0.17 | 0.981 | Br 78% |
| 41 | 2.82 to 3.12 | 0.81 | 0.24 | 0.981 | Br 81% |
| 42 | 2.88 to 3.14 | 0.81 | 0.23 | 0.981 | Br 81% |
| 43 | 2.91 to 3.16 | 0.73 | 0.19 | 0.980 | Br 80% |
| 44 | 3.01 to 3.23 | 0.75 | 0.14 | 0.980 | Br 82% |
| 45 | 3.02 to 3.25 | 0.73 | 0.13 | 0.979 | Br 80% |
| 46 | 3.04 to 3.30 | 0.73 | 0.12 | 0.979 | Br 81% |
| 47 | 3.06 to 3.32 | 0.69 | 0.11 | 0.978 | Br 78% |
| 48 | 3.11 to 3.39 | 0.76 | 0.14 | 0.978 | Br 81% |
| 49 | 3.12 to 3.41 | 0.75 | 0.15 | 0.978 | Br 84% |
| 50 | 3.14 to 3.45 | 0.70 | 0.17 | 0.977 | Br 82% |
| 51 | 3.15 to 3.46 | 0.71 | 0.18 | 0.977 | Br 81% |
| 52 | 3.19 to 3.56 | 0.74 | 0.20 | 0.976 | Br 79% |
| 53 | 3.22 to 3.69 | 0.75 | 0.19 | 0.976 | Br 76% |
| 54 | 3.33 to 3.70 | 0.72 | 0.17 | 0.975 | Br 72% |
| 55 | 3.37 to 3.71 | 0.75 | 0.17 | 0.974 | Br 63% |
| 56 | 3.39 to 3.82 | 0.74 | 0.17 | 0.973 | Br 76% |
| 57 | 3.41 to 3.94 | 0.71 | 0.18 | 0.972 | Br 78% |
| 58 | 3.45 to 4.01 | 0.67 | 0.14 | 0.972 | Br 71% |
| 59 | 3.55 to 4.04 | 0.66 | 0.10 | 0.971 | Br 75% |
| 60 | 3.56 to 4.07 | 0.70 | 0.08 | 0.970 | Br 80% |
| 61 | 3.61 to 4.08 | 0.72 | 0.07 | 0.970 | Br 80% |
| 62 | 3.62 to 4.10 | 0.73 | 0.05 | 0.970 | Br 86% |
| 63 | 3.62 to 4.12 | 0.73 | 0.06 | 0.969 | Br 84% |
| 64 | 3.63 to 4.15 | 0.71 | 0.11 | 0.969 | Br 79% |
| 65 | 3.72 to 4.16 | 0.70 | 0.10 | 0.969 | Br 83% |
| 66 | 3.83 to 4.19 | 0.71 | 0.13 | 0.967 | Br 72% |
| 67 | 3.99 to 4.27 | 0.85 | 0.17 | 0.964 | Br 52% |
| 68 | 4.13 to 4.56 | 0.65 | 0.09 | 0.960 | Br 48% |
| 69 | 4.52 to 4.57 | 0.55 | 0.09 | 0.957 | Br 97% |
| 70 | 4.53 to 4.60 | 0.63 | 0.07 | 0.957 | Br 98% |
| 71 | 4.55 to 4.61 | 0.66 | 0.15 | 0.956 | Br 97% |
| 72 | 4.56 to 4.63 | 0.69 | 0.15 | 0.956 | Br 95% |
| 73 | 4.58 to 4.65 | 0.66 | 0.13 | 0.956 | Br 96% |
| 74 | 4.59 to 4.70 | 0.73 | 0.12 | 0.955 | Br 97% |
| 75 | 4.60 to 4.78 | 0.81 | 0.15 | 0.954 | Br 95% |
| 76 | 4.63 to 4.79 | 0.85 | 0.15 | 0.954 | Br 92% |
| 77 | 4.67 to 4.85 | 0.94 | 0.25 | 0.953 | Br 79% |
| 78 | 4.68 to 4.88 | 0.99 | 0.25 | 0.952 | Br 65% |
| 79 | 4.68 to 4.90 | 1.00 | 0.28 | 0.952 | Br 60% |
| 80 | 4.71 to 4.92 | 1.16 | 0.25 | 0.951 | Br 51% |
| 81 | 4.72 to 4.93 | 1.24 | 0.24 | 0.951 | Br 47% |
| 82 | 4.74 to 4.94 | 1.29 | 0.22 | 0.950 | Br 47% |
| 83 | 4.82 to 4.98 | 1.28 | 0.15 | 0.950 | Br 44% |
| 84 | 4.84 to 4.99 | 1.31 | 0.17 | 0.949 | Br 44% |
| 85 | 4.93 to 5.01 | 1.18 | 0.16 | 0.949 | Co 40% |
| 86 | 4.95 to 5.08 | 1.13 | 0.29 | 0.948 | Br 45% |
| 87 | 4.97 to 5.08 | 1.10 | 0.26 | 0.948 | Br 43% |
| 88 | 4.98 to 5.14 | 0.92 | 0.36 | 0.947 | Br 47% |
| 89 | 4.99 to 5.33 | 1.03 | 0.22 | 0.946 | Br 42% |
| 90 | 4.99 to 5.36 | 1.07 | 0.21 | 0.945 | Br 44% |
| 91 | 5.02 to 5.41 | 0.99 | 0.23 | 0.945 | Br 43% |
| 92 | 5.04 to 5.44 | 0.91 | 0.20 | 0.943 | Br 40% |
| 93 | 5.07 to 5.57 | 0.98 | 0.16 | 0.942 | Br 39% |
| 94 | 5.14 to 5.57 | 0.99 | 0.18 | 0.941 | Br 40% |
| 95 | 5.16 to 5.58 | 0.93 | 0.20 | 0.941 | Br 39% |
| 96 | 5.20 to 5.78 | 0.82 | 0.23 | 0.938 | Br 35% |
| 97 | 5.21 to 5.82 | 0.83 | 0.23 | 0.936 | Br 34% |
| 98 | 5.26 to 5.88 | 0.76 | 0.22 | 0.935 | Br 35% |
| 99 | 5.49 to 5.97 | 0.63 | 0.21 | 0.932 | Br 36% |
| 100 | 5.75 to 6.05 | 0.59 | 0.20 | 0.928 | Br 37% |
| 101 | 5.76 to 6.25 | 0.58 | 0.12 | 0.924 | Co 34% |
| 102 | 5.80 to 6.38 | 0.61 | 0.11 | 0.923 | Co 42% |
| 103 | 5.80 to 6.41 | 0.62 | 0.10 | 0.922 | Co 40% |
| 104 | 5.82 to 6.45 | 0.61 | 0.11 | 0.921 | Co 35% |
| 105 | 5.82 to 6.48 | 0.64 | 0.08 | 0.921 | Co 34% |
| 106 | 5.85 to 6.50 | 0.65 | 0.07 | 0.920 | Fe 39% |
| 107 | 6.06 to 6.54 | 0.63 | 0.05 | 0.918 | Co 29% |
| 108 | 6.23 to 6.58 | 0.67 | 0.09 | 0.916 | Co 37% |
| 109 | 6.34 to 6.71 | 0.64 | 0.10 | 0.914 | Fe 42% |
| 110 | 6.40 to 6.88 | 0.66 | 0.09 | 0.912 | Fe 48% |
| 111 | 6.52 to 7.09 | 0.61 | 0.11 | 0.910 | Fe 34% |
| 112 | 6.82 to 7.23 | 0.48 | 0.02 | 0.902 | Zn 57% |
| 113 | 7.19 to 7.35 | 0.39 | 0.02 | 0.895 | Zn 58% |
| 114 | 7.37 to 7.53 | 0.38 | 0.05 | 0.889 | Zn 53% |
| 115 | 7.53 to 7.70 | 0.35 | 0.07 | 0.885 | Zn 56% |
| 116 | 7.84 to 8.15 | 0.51 | 0.09 | 0.874 | Zn 70% |
| 117 | 8.44 to 8.62 | 0.02 | 0.04 | 0.858 | Zn 63% |
| 118 | 9.53 to 10.52 | 0.18 | 0.05 | 0.810 | O 79% |
| 119 | 10.74 to 11.29 | 0.40 | 0.05 | 0.777 | O 93% |
| 120 | 11.91 to 12.74 | 0.75 | 0.03 | 0.730 | O 88% |
| 121 | 13.66 to 14.05 | 0.67 | 0.15 | 0.672 | O 88% |
| 122 | 14.04 to 14.61 | 0.61 | 0.12 | 0.659 | O 91% |
| 123 | 14.46 to 15.17 | 0.62 | 0.08 | 0.636 | O 90% |
| 124 | 15.42 to 15.90 | 0.73 | 0.03 | 0.610 | O 92% |
| 125 | 17.01 to 17.49 | 0.48 | 0.04 | 0.554 | O 92% |
| 126 | 17.32 to 17.56 | 0.70 | 0.04 | 0.543 | O 94% |

#### Expansion to first order

Warming at a fixed cell builds up a thermal pressure, positive in compression, whose slope with temperature is Σ c·γᵢ/V over the modes, where c is a mode's heat capacity. Letting the cell yield turns that into α = S·Σ c·γ/V. At 300 K, Cv = 2.8232 k per atom and V = 23.691 Å³ per atom, so Cv/V = 1.6453 MPa/K.

| Direction | γ, weighted by heat capacity | Thermal pressure's slope (MPa/K) | α (10⁻⁶/K) |
| --- | --- | --- | --- |
| xx | 1.026 | 1.687 | 14.16 |
| yy | 1.051 | 1.728 | 16.50 |
| zz | 0.626 | 1.030 | 31.66 |
| yz | 0.052 | 0.086 | 19.19 |
| xz | 0.001 | 0.001 | 3.11 |
| xy | 0.087 | 0.144 | 7.34 |

The first three add up to a volume coefficient of 62.3×10⁻⁶/K, and the shears are engineering strains. The tensor's principal values are 10.0, 15.6, 36.7×10⁻⁶/K. Zero-point motion alone swells the static cell by 0.53% in volume. The heat capacity at constant pressure adds T·V·α·C·α, which is 0.0452 k per atom at 300 K.

| T (K) | γ = αBV/Cv | α along a (10⁻⁶/K) | along b | along c | α volume | Volume over the static one (%) | Cp (J/(K mol of atoms)) |
| --- | --- | --- | --- | --- | --- | --- | --- |
| 30 | 1.428 | 1.58 | 6.43 | 15.95 | 22.16 | 0.556 | 4.386 |
| 40 | 1.168 | 3.07 | 8.57 | 19.40 | 28.97 | 0.582 | 7.013 |
| 50 | 1.037 | 4.59 | 10.42 | 22.02 | 34.77 | 0.614 | 9.482 |
| 75 | 0.896 | 7.76 | 13.73 | 26.12 | 45.12 | 0.715 | 14.270 |
| 100 | 0.838 | 9.86 | 15.64 | 28.25 | 51.17 | 0.836 | 17.316 |
| 125 | 0.808 | 11.22 | 16.78 | 29.43 | 54.83 | 0.968 | 19.281 |
| 150 | 0.789 | 12.12 | 17.51 | 30.14 | 57.19 | 1.109 | 20.616 |
| 200 | 0.768 | 13.21 | 18.36 | 30.91 | 59.95 | 1.402 | 22.272 |
| 250 | 0.756 | 13.80 | 18.82 | 31.29 | 61.44 | 1.706 | 23.233 |
| 300 | 0.749 | 14.15 | 19.10 | 31.51 | 62.33 | 2.016 | 23.849 |
| 350 | 0.745 | 14.38 | 19.28 | 31.64 | 62.90 | 2.329 | 24.274 |
| 400 | 0.742 | 14.53 | 19.40 | 31.73 | 63.29 | 2.644 | 24.587 |
| 450 | 0.740 | 14.64 | 19.49 | 31.79 | 63.56 | 2.962 | 24.830 |
| 500 | 0.739 | 14.72 | 19.55 | 31.83 | 63.76 | 3.280 | 25.026 |
| 600 | 0.737 | 14.83 | 19.63 | 31.89 | 64.03 | 3.919 | 25.334 |
| 700 | 0.735 | 14.89 | 19.69 | 31.93 | 64.20 | 4.560 | 25.576 |
| 800 | 0.735 | 14.94 | 19.72 | 31.95 | 64.30 | 5.203 | 25.783 |

Under 30 K the mesh is too coarse for the few modes that count. By 900 K the strain from warming has passed 1.7% in the mean or 3% in one direction, and a theory of first order gives no value.

#### The quasi-harmonic approximation over volume

At each of these volumes the cell's shape and the atoms were relaxed in the static potential, and the phonons were calculated again. Energies are in meV per atom, the static one being measured from the static minimum.

| Change (%) | Volume (Å³/atom) | Static energy | Static pressure (GPa) | Lowest mode (THz) | Mean (THz) | Phonons' free energy at 0 K | 300 K | 600 K | 900 K | In the fit |
| --- | --- | --- | --- | --- | --- | --- | --- | --- | --- | --- |
| −3.5 | 22.862 | 2.10 | 0.871 | 0.20 | 4.745 | 29.43 | −33.10 | −177.66 | −361.95 | yes |
| −2.0 | 23.217 | 0.64 | 0.453 | 0.19 | 4.699 | 29.15 | −34.05 | −179.50 | −364.69 | yes |
| −1.0 | 23.454 | 0.15 | 0.212 | 0.18 | 4.670 | 28.97 | −34.68 | −180.72 | −366.52 | yes |
| 0.0 | 23.691 | 0.00 | 0.000 | 0.18 | 4.643 | 28.81 | −35.31 | −181.94 | −368.33 | yes |
| 1.0 | 23.928 | 0.14 | −0.183 | 0.17 | 4.620 | 28.66 | −35.87 | −183.03 | −369.95 | yes |
| 2.0 | 24.165 | 0.53 | −0.340 | 0.17 | 4.601 | 28.54 | −36.36 | −184.00 | −371.40 | yes |
| 3.5 | 24.520 | 1.50 | −0.529 | 0.15 | 4.578 | 28.40 | −36.94 | −185.13 | −373.08 | yes |
| 5.0 | 24.875 | 2.84 | −0.671 | 0.13 | 4.559 | 28.28 | −37.38 | −185.97 | −374.35 | yes |
| 7.0 | 25.349 | 5.02 | −0.785 | 0.09 | 4.541 | 28.17 | −37.87 | −186.93 | −375.76 | yes |
| 9.5 | 25.941 | 6.86 | −0.238 | 0.06i | 4.602 | 28.55 | −36.22 | −183.69 | −370.92 | no |

Modes that are imaginary or under 0.1 THz are left out of the sums, and take their entropy with them. So the fit uses the longest run of volumes round the static one in which a real lowest mode keeps a third of its frequency, the share that is left out changes by under 0.05%, the cell relaxed, and the results lie on smooth curves.

The static energy is fitted by a third-order Birch–Murnaghan curve, which gives the calculated pressures within 0.01 GPa, and the phonons' free energy by a parabola, which misses it at 300 K by at most 0.053 meV per atom. Their sum F is least at the equilibrium volume. There B = V·∂²F/∂V², α = (∂s/∂V)/B with s the entropy, and Cp = Cv + T·V·B·α².

| T (K) | Volume (Å³/atom) | B (GPa) | α volume (10⁻⁶/K) | The same to first order | Cp (J/(K mol of atoms)) |
| --- | --- | --- | --- | --- | --- |
| 0 | 23.8087 | 19.5 | 0.0 | 0.0 | 0.000 |
| 50 | 23.8268 | 19.4 | 30.8 | 34.8 | 9.515 |
| 75 | 23.8485 | 19.3 | 40.2 | 45.1 | 14.294 |
| 100 | 23.8740 | 19.2 | 45.4 | 51.2 | 17.324 |
| 125 | 23.9020 | 19.1 | 48.4 | 54.8 | 19.273 |
| 150 | 23.9319 | 19.1 | 50.0 | 57.2 | 20.591 |
| 200 | 23.9928 | 19.0 | 51.4 | 59.9 | 22.211 |
| 250 | 24.0544 | 18.9 | 51.4 | 61.4 | 23.131 |
| 300 | 24.1159 | 18.8 | 50.7 | 62.3 | 23.703 |
| 350 | 24.1763 | 18.8 | 49.7 | 62.9 | 24.080 |
| 400 | 24.2360 | 18.8 | 48.5 | 63.3 | 24.342 |
| 450 | 24.2938 | 18.9 | 47.1 | 63.6 | 24.530 |
| 500 | 24.3504 | 18.9 | 45.6 | 63.8 | 24.668 |
| 600 | 24.4580 | 19.2 | 42.5 | 64.0 | 24.852 |
| 700 | 24.5581 | 19.5 | 39.4 | 64.2 | 24.962 |
| 800 | 24.6514 | 19.9 | 36.2 | 64.3 | 25.028 |
| 900 | 24.7372 | 20.4 | 33.3 | none | 25.067 |
| 1000 | 24.8162 | 21.0 | 30.5 | none | 25.090 |

#### Error bars

The first-order calculation was repeated with a supercell of 798 atoms, a mesh of 10×10×2 and strains of ±1.0%. Its lowest mode is 0.20 THz. At 300 K the two runs give the following.

| Run | α along a (10⁻⁶/K) | along b | along c | α volume | γ = αBV/Cv | Static B (GPa) | Cp (J/(K mol of atoms)) | Entropy (J/(K mol of atoms)) |
| --- | --- | --- | --- | --- | --- | --- | --- | --- |
| Main | 14.15 | 19.10 | 31.51 | 62.33 | 0.75 | 19.78 | 23.85 | 37.90 |
| Repeated | 14.34 | 18.01 | 31.29 | 61.33 | 0.74 | 19.79 | 23.83 | 37.91 |

The fit over volume was repeated without an outer volume.

| Fit | B (GPa) | α volume (10⁻⁶/K) |
| --- | --- | --- |
| All volumes | 18.83 | 50.74 |
| Without the smallest | 19.21 | 50.56 |
| Without the largest | 18.88 | 50.75 |

| Value | Source | Arithmetic | Change |
| --- | --- | --- | --- |
| Volume expansion, first order (10⁻⁶/K) | supercell, mesh and strain | 61.33 − 62.33 | −1.00 |
| Volume expansion, first order (10⁻⁶/K) | the two theories | 50.74 − 62.33 | −11.59 |
| Volume expansion, quasi-harmonic over volume (10⁻⁶/K) | the two theories | 62.33 − 50.74 | 11.59 |
| Volume expansion, quasi-harmonic over volume (10⁻⁶/K) | the fit's range | 50.56 − 50.74 | −0.18 |
| Grüneisen parameter, αBV/Cv | supercell, mesh and strain | 0.74 − 0.75 | −0.01 |
| Grüneisen parameter, αBV/Cv | the two theories | −11.59 × 0.0120, which is BV/Cv in 10⁶ K | −0.14 |
| Cp (J/(K mol of atoms)) | supercell, mesh and strain | 23.83 − 23.85 | −0.02 |
| Cp (J/(K mol of atoms)) | the expansion's bar | 2 × 11.63/62.33 × 0.38, which is Cp − Cv | 0.14 |
| Vibrational entropy (J/(K mol of atoms)) | supercell, mesh and strain | 37.91 − 37.90 | 0.01 |
| Static bulk modulus (GPa) | supercell, mesh and strain | 19.79 − 19.78 | 0.01 |
| Bulk modulus, quasi-harmonic over volume (GPa) | the fit's range | 19.21 − 18.83 | 0.38 |

A value's bar is the root of the sum of the squares of its changes, and at least one in the last place that is printed.

### The polymorph's values

| At 300 K | Value | Error bar | The bar covers | Spread among orderings |
| --- | --- | --- | --- | --- |
| Volume expansion, first order (10⁻⁶/K) | 57.6 | ±5.6 | supercell, mesh and strain; the two theories; the overall force ratio to DFT (for some orderings) | 3.2 |
| Volume expansion, quasi-harmonic over volume (10⁻⁶/K) | 52.1 | ±5.5 | the two theories; the fit's range; the overall force ratio to DFT (for some orderings) | 0.9 |
| Grüneisen parameter, αBV/Cv | 0.70 | ±0.07 | supercell, mesh and strain; the two theories; the overall force ratio to DFT (for some orderings) | 0.04 |
| Cp (J/(K mol of atoms)) | 23.80 | ±0.07 | supercell, mesh and strain; the expansion's bar | 0.03 |
| Vibrational entropy (J/(K mol of atoms)) | 37.88 | ±0.01 | supercell, mesh and strain; the overall force ratio to DFT (for some orderings) | 0.02 |
| Static bulk modulus (GPa) | 19.9 | ±0.1 | supercell, mesh and strain; the overall force ratio to DFT (for some orderings) | 0.1 |
| Bulk modulus, quasi-harmonic over volume (GPa) | 18.4 | ±0.2 | the fit's range; the overall force ratio to DFT (for some orderings) | 0.3 |
| Cp (J/(g K)) | 0.349 | ±0.001 | supercell, mesh and strain; the expansion's bar | 0.000 |
| Debye temperature of the hot limit, from the mean square frequency (K) | 348 | not calculated | nothing | 1 |

The linear expansion of ordering F1-431 at 300 K, to first order and in 10⁻⁶/K, is:

| Run | Along a | Along b | Along c | Least principal value | Middle | Greatest |
| --- | --- | --- | --- | --- | --- | --- |
| Main | 13.7 | 14.7 | 26.7 | 13.6 | 14.9 | 26.8 |
| Repeated with other settings | 13.9 | 15.0 | 27.1 | 13.8 | 15.1 | 27.2 |

As a test, six supercells were drawn from the harmonic phonons' own distribution of displacements, with zero-point motion. This is the rms force that the harmonic constants miss in them, as a share of the whole, at the first of 100, 300 and 600 K where it passes 40%. The test's supercell is smaller than the phonons', and has harmonic constants of its own. A large share need not shift an element's mean frequency much.

| T (K) | All atoms of ordering F1-431 | O | Fe | Co | Zn | Br |
| --- | --- | --- | --- | --- | --- | --- |
| 600 | 44% | 36% | 44% | 47% | 49% | 43% |

| T (K) | All atoms of ordering F1-1 | O | Fe | Co | Zn | Br |
| --- | --- | --- | --- | --- | --- | --- |
| 300 | 40% | 36% | 32% | 37% | 51% | 38% |
| 600 | 48% | 39% | 43% | 45% | 57% | 48% |

Each error bar is the weighted mean of the orderings' own. No bar covers anharmonicity beyond the quasi-harmonic level or the functional's error. The test against DFT enters only as overall ratios of the forces in a fixed cell, and strains nothing, so the potential's error can be far over these bars, most of all in the bulk modulus. The potential has no spins, so magnetic order, its heat capacity and its coupling to the lattice are left out. In ordering F1-431 44% of the rms force at 600 K isn't harmonic, so its values at that temperature and above are rough. In ordering F1-1 48% of the rms force at 600 K isn't harmonic, so its values at that temperature and above are rough. For Zn in ordering F1-1 51% of the rms force isn't harmonic at 300 K, so that element's motion is rough from there. No separate long-range electric term is added to the phonons, so the splitting of longitudinal from transverse optical modes is missing at Γ and rough near it. Values above room temperature assume that the phase survives.

## Powder patterns and thermal motion of polymorph F1

DFT here is VASP in r²SCAN+rVV10.

The phonons here are calculated in the learned interatomic potential that was used for the structure search.

A powder pattern is how a laboratory would recognise the phase. The lines' places follow from the cell by Bragg's law, λ = 2d sin θ, and their strengths from the structure factor F = Σ f·exp(−2π² g·U·g)·exp(2πi g·r), summed over the atoms. Here g is the reciprocal vector of length 1/d, r an atom's place, U its tensor of mean square displacements, and f its scattering strength. For X-rays f starts at the atomic number and falls with sin θ/λ, and for neutrons it's a fixed length, which doesn't grow with the atomic number. Both come from standard tables for neutral, natural atoms. The wavelength is set to λ = 1.5406 Å (copper Kα₁) throughout.

Polymorph F1 is an ensemble of orderings. Patterns were simulated for ordering F1-431 (P1, 42 atoms) and ordering F1-1 (P1, 42 atoms), which stand for 66% and 30% of its weight at 300 K, each for itself and for any uncalculated orderings that are assigned to it. The drawn pattern is their sum with those weights. Each is a periodic ordering, so disorder within a crystal isn't included.

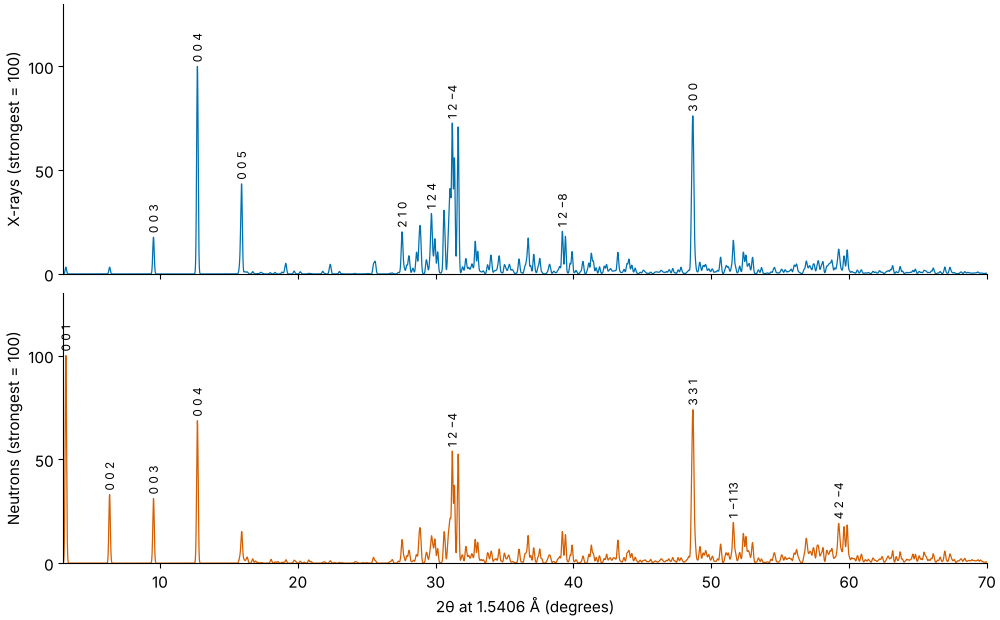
The calculated powder pattern of ordering F1-431 and ordering F1-1, added by their weights as separate crystallites, for X-rays (top) and neutrons (bottom). Lines are given a full width of 0.12°, and some strong peaks are labelled, in the conventional cell of ordering F1-431, by the reflection that adds the most at their top.

### Ordering F1-431

DFT's static cell, in P1, has a = 6.441, b = 6.449 and c = 27.613 Å, with α = 86.4°, β = 87.4° and γ = 60.1°. The thermal strain comes from the learned potential's phonons in twelve strained cells. To first order it is the elastic compliance times Σ E·γ/V, where E is a mode's energy with its zero-point part, γ its Grüneisen tensor and V the volume. At 300 K that gives 0.47%, 0.50% and 0.84% along a, b and c. The cell then has a = 6.471, b = 6.481 and c = 27.844 Å, with α = 86.4°, β = 87.4° and γ = 60.1°, which is 1.8% larger in volume. The fractional coordinates are left as DFT's.

#### Thermal motion

An atom of mass m has U = Σ E·e·e*/(m·ω²), averaged over the mesh's wave vectors and summed over the branches, where E is a mode's energy with its zero-point part and e the atom's part of its eigenvector. These come from the learned potential's harmonic phonons, on a mesh of 12×12×2. A finite mesh misses a little of the longest waves' motion. At 300 K the distinct sites have the following, in Å², with B = 8π²U for the mean.

| Element and Wyckoff letter | x | y | z | Least U | Middle | Greatest | Mean U | B |
| --- | --- | --- | --- | --- | --- | --- | --- | --- |
| O a | 0.0699 | 0.1643 | 0.0012 | 0.0089 | 0.0118 | 0.0152 | 0.0119 | 0.94 |
| O a | 0.5048 | 0.1766 | 0.9995 | 0.0084 | 0.0108 | 0.0155 | 0.0116 | 0.91 |
| O a | 0.5722 | 0.6379 | 0.9908 | 0.0098 | 0.0119 | 0.0152 | 0.0123 | 0.97 |
| Fe a | 0.8394 | 0.0569 | 0.0173 | 0.0091 | 0.0129 | 0.0190 | 0.0137 | 1.08 |
| Fe a | 0.9977 | 0.8541 | 0.4997 | 0.0123 | 0.0126 | 0.0226 | 0.0158 | 1.25 |
| Fe a | 0.0147 | 0.9032 | 0.2766 | 0.0125 | 0.0128 | 0.0236 | 0.0163 | 1.29 |
| Fe a | 0.3514 | 0.2394 | 0.2767 | 0.0124 | 0.0129 | 0.0235 | 0.0163 | 1.28 |
| Fe a | 0.9068 | 0.4010 | 0.9489 | 0.0113 | 0.0129 | 0.0167 | 0.0136 | 1.07 |
| Co a | 0.6409 | 0.8117 | 0.7221 | 0.0118 | 0.0120 | 0.0227 | 0.0155 | 1.22 |
| Co a | 0.3296 | 0.1890 | 0.4997 | 0.0119 | 0.0123 | 0.0224 | 0.0155 | 1.23 |
| Co a | 0.9747 | 0.1443 | 0.7222 | 0.0118 | 0.0121 | 0.0228 | 0.0155 | 1.23 |
| Co a | 0.6633 | 0.5208 | 0.4994 | 0.0119 | 0.0123 | 0.0224 | 0.0155 | 1.23 |
| Co a | 0.3083 | 0.4783 | 0.7221 | 0.0117 | 0.0122 | 0.0227 | 0.0155 | 1.23 |
| Zn a | 0.6906 | 0.5645 | 0.2769 | 0.0151 | 0.0155 | 0.0306 | 0.0204 | 1.61 |
| Zn a | 0.4093 | 0.9644 | 0.9664 | 0.0094 | 0.0142 | 0.0177 | 0.0138 | 1.09 |
| Zn a | 0.6187 | 0.6227 | 0.0593 | 0.0134 | 0.0158 | 0.0194 | 0.0162 | 1.28 |
| Zn a | 0.2461 | 0.2448 | 0.0482 | 0.0117 | 0.0137 | 0.0160 | 0.0138 | 1.09 |
| Zn a | 0.4257 | 0.4698 | 0.9600 | 0.0103 | 0.0133 | 0.0201 | 0.0145 | 1.15 |
| Br a | 0.0194 | 0.2521 | 0.2228 | 0.0140 | 0.0141 | 0.0180 | 0.0153 | 1.21 |
| Br a | 0.6384 | 0.1308 | 0.7736 | 0.0129 | 0.0134 | 0.0173 | 0.0145 | 1.15 |
| Br a | 0.3119 | 0.1564 | 0.6701 | 0.0129 | 0.0132 | 0.0172 | 0.0144 | 1.14 |
| Br a | 0.0136 | 0.5561 | 0.3309 | 0.0137 | 0.0141 | 0.0175 | 0.0151 | 1.19 |
| Br a | 0.3286 | 0.8416 | 0.5522 | 0.0133 | 0.0135 | 0.0169 | 0.0146 | 1.15 |
| Br a | 0.0007 | 0.2017 | 0.4469 | 0.0132 | 0.0134 | 0.0169 | 0.0145 | 1.15 |
| Br a | 0.9991 | 0.7512 | 0.9418 | 0.0121 | 0.0128 | 0.0227 | 0.0159 | 1.25 |
| Br a | 0.9954 | 0.6486 | 0.0745 | 0.0104 | 0.0153 | 0.0218 | 0.0158 | 1.25 |
| Br a | 0.3568 | 0.5774 | 0.2226 | 0.0135 | 0.0143 | 0.0183 | 0.0154 | 1.21 |
| Br a | 0.9712 | 0.4668 | 0.7735 | 0.0129 | 0.0134 | 0.0171 | 0.0145 | 1.14 |
| Br a | 0.6455 | 0.4896 | 0.6702 | 0.0129 | 0.0132 | 0.0172 | 0.0144 | 1.14 |
| Br a | 0.3473 | 0.8909 | 0.3295 | 0.0136 | 0.0141 | 0.0181 | 0.0153 | 1.20 |
| Br a | 0.6557 | 0.1796 | 0.5520 | 0.0131 | 0.0137 | 0.0169 | 0.0146 | 1.15 |
| Br a | 0.3377 | 0.5298 | 0.4470 | 0.0131 | 0.0136 | 0.0169 | 0.0145 | 1.15 |
| Br a | 0.2769 | 0.1358 | 0.8890 | 0.0144 | 0.0186 | 0.0296 | 0.0209 | 1.65 |
| Br a | 0.3472 | 0.9384 | 0.1107 | 0.0137 | 0.0143 | 0.0238 | 0.0172 | 1.36 |
| Br a | 0.6938 | 0.9130 | 0.2225 | 0.0138 | 0.0143 | 0.0181 | 0.0154 | 1.21 |
| Br a | 0.3027 | 0.7993 | 0.7737 | 0.0132 | 0.0133 | 0.0178 | 0.0147 | 1.16 |
| Br a | 0.9788 | 0.8231 | 0.6699 | 0.0130 | 0.0133 | 0.0170 | 0.0144 | 1.14 |
| Br a | 0.6821 | 0.2242 | 0.3307 | 0.0138 | 0.0139 | 0.0178 | 0.0152 | 1.20 |
| Br a | 0.9931 | 0.5067 | 0.5522 | 0.0132 | 0.0135 | 0.0169 | 0.0146 | 1.15 |
| Br a | 0.6652 | 0.8675 | 0.4470 | 0.0132 | 0.0134 | 0.0169 | 0.0145 | 1.15 |
| Br a | 0.6390 | 0.4354 | 0.8845 | 0.0138 | 0.0170 | 0.0424 | 0.0244 | 1.93 |
| Br a | 0.6872 | 0.2634 | 0.1006 | 0.0127 | 0.0167 | 0.0237 | 0.0177 | 1.40 |

| T (K) | Mean U of O | Mean U of Fe | Mean U of Co | Mean U of Zn | Mean U of Br |
| --- | --- | --- | --- | --- | --- |
| 0 | 0.0032 | 0.0025 | 0.0025 | 0.0024 | 0.0023 |
| 100 | 0.0054 | 0.0056 | 0.0057 | 0.0057 | 0.0057 |
| 200 | 0.0085 | 0.0103 | 0.0105 | 0.0107 | 0.0106 |
| 300 | 0.0119 | 0.0151 | 0.0155 | 0.0157 | 0.0157 |
| 400 | 0.0155 | 0.0200 | 0.0206 | 0.0209 | 0.0209 |
| 600 | 0.0227 | 0.0299 | 0.0307 | 0.0312 | 0.0312 |
| 900 | 0.0337 | 0.0448 | 0.0460 | 0.0467 | 0.0468 |

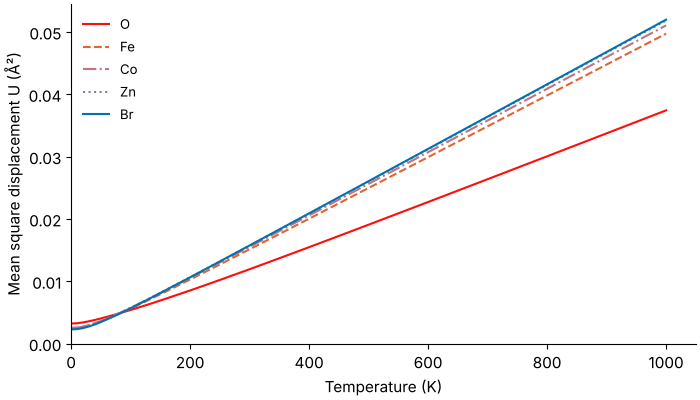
The harmonic mean square displacement along one direction in ordering F1-431, averaged over directions and over each element's atoms. What remains at 0 K is zero-point motion.

#### The strongest X-ray line, worked through

For 0 0 4, d = 6.9463 Å, so 2θ = 12.73° and sin θ/λ = 0.0720 per Å. Each element's sum is over its atoms in the calculated cell of 42, and holds their phases and thermal factors.

| Element | f (electrons) | Sum, real part | Imaginary part |
| --- | --- | --- | --- |
| O | 7.59 | 2.955 | −0.212 |
| Fe | 24.67 | 3.724 | 0.687 |
| Co | 25.71 | 4.255 | −1.937 |
| Zn | 28.84 | 2.392 | 0.959 |
| Br | 33.59 | −0.146 | 0.043 |

Adding f times each sum gives |F| = 287.8 electrons. The line's strength is |F|² times the number of equivalent reflections, 2, times the Lorentz and polarisation factor (1 + cos²2θ)/(sin²θ·cos θ) = 159.7. Neutrons have the same form without the factor 1 + cos²2θ.

#### Lines

From 2θ = 3.1° to 70°, 271 distinct reflections reach 1% of the strongest for X-rays or for neutrons. These are the 150 strongest. Reflections that overlap are listed apart.

| h k l | d (Å) | 2θ (°) | Equivalents | X-ray F (electrons) | X-ray strength (strongest = 100) | Neutron F (fm) | Neutron strength (strongest = 100) |
| --- | --- | --- | --- | --- | --- | --- | --- |
| 0 0 1 | 27.7852 | 3.18 | 2 | 12.9 | 3.3 | 25.1 | 100.0 |
| 0 0 2 | 13.8926 | 6.36 | 2 | 25.9 | 3.3 | 24.3 | 23.5 |
| 0 0 3 | 9.2617 | 9.54 | 2 | 92.3 | 18.4 | 41.4 | 30.4 |
| 0 0 4 | 6.9463 | 12.73 | 2 | 287.8 | 100.0 | 75.8 | 57.5 |
| 0 0 5 | 5.5570 | 15.94 | 2 | 241.0 | 44.4 | 33.6 | 7.3 |
| 0 1 1 | 5.5539 | 15.94 | 2 | 36.5 | 1.0 | 27.1 | 4.7 |
| 1 1 1 | 5.5505 | 15.95 | 2 | 28.6 | 0.6 | 18.9 | 2.3 |
| 1 1 −1 | 5.4186 | 16.35 | 2 | 32.4 | 0.8 | 20.6 | 2.6 |
| 0 0 6 | 4.6309 | 19.15 | 2 | 99.3 | 5.2 | 20.4 | 1.9 |
| 0 0 7 | 3.9693 | 22.38 | 2 | 113.3 | 4.9 | 17.7 | 1.0 |
| 0 1 −6 | 3.4927 | 25.48 | 2 | 100.4 | 2.9 | 27.0 | 1.9 |
| 0 0 8 | 3.4732 | 25.63 | 2 | 155.6 | 6.9 | 19.8 | 1.0 |
| 1 −1 0 | 3.2443 | 27.47 | 2 | 92.3 | 2.1 | 26.3 | 1.5 |
| 1 2 1 | 3.2357 | 27.54 | 2 | 149.0 | 5.4 | 31.2 | 2.2 |
| 1 2 0 | 3.2339 | 27.56 | 2 | 76.1 | 1.4 | 30.0 | 2.0 |
| 2 1 0 | 3.2323 | 27.57 | 2 | 187.9 | 8.6 | 43.4 | 4.2 |
| 2 1 1 | 3.2272 | 27.62 | 2 | 125.0 | 3.8 | 12.8 | 0.4 |
| 1 −1 1 | 3.2156 | 27.72 | 2 | 98.6 | 2.4 | 28.2 | 1.7 |
| 2 1 −1 | 3.1943 | 27.91 | 2 | 106.0 | 2.7 | 33.3 | 2.4 |
| 2 1 2 | 3.1797 | 28.04 | 2 | 160.1 | 6.1 | 33.1 | 2.4 |
| 0 1 −7 | 3.1715 | 28.11 | 2 | 119.3 | 3.3 | 35.0 | 2.6 |
| 2 1 −2 | 3.1176 | 28.61 | 2 | 162.4 | 6.0 | 28.2 | 1.6 |
| 1 2 3 | 3.1148 | 28.64 | 2 | 156.9 | 5.6 | 22.7 | 1.1 |
| 2 1 3 | 3.0951 | 28.82 | 2 | 156.8 | 5.5 | 53.1 | 5.8 |
| 0 0 9 | 3.0872 | 28.90 | 2 | 329.8 | 24.1 | 86.3 | 15.1 |
| −1 1 3 | 3.0795 | 28.97 | 2 | 123.0 | 3.3 | 34.2 | 2.4 |
| 1 −1 3 | 3.0445 | 29.31 | 2 | 175.5 | 6.6 | 44.8 | 4.0 |
| 0 1 8 | 3.0178 | 29.58 | 2 | 96.5 | 2.0 | 34.3 | 2.3 |
| 2 1 −3 | 3.0102 | 29.65 | 2 | 221.3 | 10.3 | 39.8 | 3.1 |
| 1 2 4 | 3.0051 | 29.71 | 2 | 327.4 | 22.4 | 63.5 | 7.8 |
| 1 2 −3 | 2.9949 | 29.81 | 2 | 188.2 | 7.3 | 59.8 | 6.8 |
| 2 1 4 | 2.9820 | 29.94 | 2 | 279.7 | 16.1 | 70.5 | 9.4 |
| −1 1 4 | 2.9604 | 30.16 | 2 | 234.2 | 11.1 | 57.1 | 6.1 |
| 1 −1 4 | 2.9191 | 30.60 | 2 | 428.0 | 35.9 | 84.6 | 13.0 |
| 0 1 −8 | 2.8934 | 30.88 | 2 | 120.0 | 2.8 | 40.1 | 2.9 |
| 2 1 −4 | 2.8817 | 31.01 | 2 | 425.9 | 34.5 | 88.9 | 14.0 |
| 1 2 5 | 2.8749 | 31.08 | 2 | 365.5 | 25.3 | 75.7 | 10.1 |
| 1 2 −4 | 2.8635 | 31.21 | 2 | 598.5 | 67.3 | 163.0 | 46.6 |
| 2 1 5 | 2.8500 | 31.36 | 2 | 535.7 | 53.3 | 138.5 | 33.4 |
| −1 1 5 | 2.8244 | 31.65 | 2 | 651.8 | 77.4 | 175.7 | 52.8 |
| 1 −1 5 | 2.7797 | 32.18 | 2 | 108.2 | 2.1 | 20.9 | 0.7 |
| 0 0 10 | 2.7785 | 32.19 | 2 | 153.9 | 4.2 | 37.3 | 2.3 |
| 2 2 2 | 2.7753 | 32.23 | 2 | 83.5 | 1.2 | 37.2 | 2.3 |
| 0 1 9 | 2.7606 | 32.41 | 2 | 129.5 | 2.9 | 41.4 | 2.8 |
| 2 1 −5 | 2.7412 | 32.64 | 2 | 169.9 | 4.9 | 42.8 | 3.0 |
| 1 2 −5 | 2.7215 | 32.88 | 2 | 266.0 | 11.9 | 61.8 | 6.1 |
| 2 1 6 | 2.7080 | 33.05 | 2 | 262.3 | 11.4 | 74.0 | 8.6 |
| 0 2 −3 | 2.6520 | 33.77 | 2 | 100.2 | 1.6 | 38.2 | 2.2 |
| 1 −1 6 | 2.6345 | 34.00 | 2 | 246.5 | 9.5 | 50.7 | 3.8 |
| 2 1 −6 | 2.5965 | 34.51 | 2 | 156.5 | 3.7 | 23.4 | 0.8 |
| 1 2 7 | 2.5883 | 34.63 | 2 | 202.2 | 6.1 | 34.8 | 1.8 |
| 2 0 −4 | 2.5878 | 34.64 | 2 | 121.0 | 2.2 | 45.6 | 3.0 |
| 2 2 5 | 2.5629 | 34.98 | 2 | 83.5 | 1.0 | 38.1 | 2.1 |
| 0 2 −4 | 2.5611 | 35.01 | 2 | 114.0 | 1.9 | 27.1 | 1.0 |
| 0 1 10 | 2.5381 | 35.33 | 2 | 126.0 | 2.3 | 35.3 | 1.7 |
| −1 1 7 | 2.5348 | 35.38 | 2 | 145.5 | 3.0 | 23.4 | 0.8 |
| 0 0 11 | 2.5259 | 35.51 | 2 | 117.4 | 2.0 | 16.0 | 0.4 |
| 2 0 5 | 2.5202 | 35.60 | 2 | 116.8 | 1.9 | 22.8 | 0.7 |
| 1 −1 7 | 2.4897 | 36.05 | 2 | 208.5 | 6.0 | 62.8 | 5.3 |
| 2 0 −5 | 2.4893 | 36.05 | 2 | 130.1 | 2.3 | 31.6 | 1.3 |
| 0 2 −5 | 2.4594 | 36.50 | 2 | 121.8 | 2.0 | 46.1 | 2.8 |
| 2 1 −7 | 2.4532 | 36.60 | 2 | 203.0 | 5.5 | 46.5 | 2.8 |
| 1 2 8 | 2.4448 | 36.73 | 2 | 358.0 | 16.9 | 91.0 | 10.7 |
| 1 2 −7 | 2.4332 | 36.91 | 2 | 151.0 | 3.0 | 44.4 | 2.5 |
| 2 1 8 | 2.4208 | 37.11 | 2 | 238.5 | 7.3 | 61.9 | 4.9 |
| 2 0 6 | 2.4161 | 37.18 | 2 | 128.4 | 2.1 | 25.6 | 0.8 |
| −1 1 8 | 2.3928 | 37.56 | 2 | 277.7 | 9.7 | 77.2 | 7.4 |
| 2 0 −6 | 2.3835 | 37.71 | 2 | 100.1 | 1.2 | 44.4 | 2.4 |
| 0 2 −6 | 2.3520 | 38.24 | 2 | 135.4 | 2.2 | 39.1 | 1.8 |
| 1 −1 8 | 2.3495 | 38.28 | 2 | 160.1 | 3.1 | 38.3 | 1.8 |
| 2 0 7 | 2.3079 | 39.00 | 2 | 137.4 | 2.2 | 32.7 | 1.2 |
| 1 2 9 | 2.3068 | 39.01 | 2 | 112.4 | 1.5 | 40.3 | 1.9 |
| 1 2 −8 | 2.2957 | 39.21 | 2 | 426.8 | 20.8 | 105.2 | 12.8 |
| 2 1 9 | 2.2841 | 39.42 | 2 | 398.9 | 17.9 | 100.6 | 11.6 |
| −1 1 9 | 2.2572 | 39.91 | 2 | 364.0 | 14.5 | 95.0 | 10.1 |
| 1 −1 9 | 2.2163 | 40.68 | 2 | 236.1 | 5.9 | 49.6 | 2.7 |
| 2 1 −9 | 2.1843 | 41.30 | 2 | 355.9 | 12.9 | 95.1 | 9.5 |
| 1 2 10 | 2.1763 | 41.46 | 2 | 257.9 | 6.7 | 63.3 | 4.2 |
| 1 2 −9 | 2.1659 | 41.67 | 2 | 142.9 | 2.0 | 45.6 | 2.2 |
| 2 1 10 | 2.1552 | 41.88 | 2 | 149.6 | 2.2 | 52.5 | 2.8 |
| −1 1 10 | 2.1297 | 42.41 | 2 | 226.1 | 4.9 | 59.3 | 3.5 |
| 1 −1 10 | 2.0915 | 43.22 | 2 | 324.8 | 9.7 | 95.4 | 8.8 |
| 2 1 −10 | 2.0619 | 43.87 | 2 | 237.9 | 5.0 | 56.3 | 3.0 |
| 1 2 11 | 2.0544 | 44.04 | 2 | 302.4 | 8.0 | 76.9 | 5.6 |
| 1 2 −10 | 2.0447 | 44.26 | 2 | 194.1 | 3.3 | 56.9 | 3.0 |
| 1 2 −11 | 1.9325 | 46.98 | 2 | 163.0 | 2.0 | 27.3 | 0.6 |
| 2 1 12 | 1.9235 | 47.22 | 2 | 174.6 | 2.3 | 31.4 | 0.8 |
| −1 1 12 | 1.9012 | 47.80 | 2 | 224.5 | 3.7 | 50.6 | 2.1 |
| 0 3 1 | 1.8731 | 48.57 | 2 | 626.3 | 27.7 | 171.8 | 23.4 |
| 0 3 0 | 1.8714 | 48.61 | 2 | 409.0 | 11.8 | 110.3 | 9.6 |
| 3 0 0 | 1.8705 | 48.64 | 2 | 647.2 | 29.4 | 167.3 | 22.2 |
| 3 0 1 | 1.8682 | 48.70 | 2 | 321.7 | 7.3 | 97.8 | 7.6 |
| 3 3 1 | 1.8681 | 48.71 | 2 | 661.3 | 30.6 | 179.2 | 25.3 |
| 3 3 0 | 1.8645 | 48.81 | 2 | 263.5 | 4.8 | 81.7 | 5.2 |
| 3 3 −1 | 1.8526 | 49.14 | 2 | 175.2 | 2.1 | 51.6 | 2.1 |
| 2 1 −12 | 1.8437 | 49.39 | 2 | 220.9 | 3.3 | 67.8 | 3.5 |
| 1 2 13 | 1.8371 | 49.58 | 2 | 257.0 | 4.4 | 78.5 | 4.7 |
| 3 3 5 | 1.8017 | 50.62 | 2 | 176.3 | 2.0 | 43.5 | 1.4 |
| 0 3 5 | 1.7993 | 50.70 | 2 | 261.7 | 4.4 | 70.5 | 3.7 |
| 0 3 −4 | 1.7860 | 51.10 | 2 | 252.4 | 4.0 | 72.7 | 3.9 |
| 3 0 5 | 1.7810 | 51.25 | 2 | 191.0 | 2.3 | 67.1 | 3.3 |
| 3 3 −4 | 1.7734 | 51.49 | 2 | 218.8 | 3.0 | 62.8 | 2.8 |
| 1 −1 13 | 1.7700 | 51.60 | 2 | 468.5 | 13.5 | 145.9 | 15.3 |
| 3 3 6 | 1.7680 | 51.66 | 2 | 169.3 | 1.8 | 53.9 | 2.1 |
| 3 0 −5 | 1.7646 | 51.77 | 2 | 229.8 | 3.2 | 65.5 | 3.1 |
| 2 1 −13 | 1.7472 | 52.32 | 2 | 425.7 | 10.8 | 132.9 | 12.4 |
| 1 2 14 | 1.7411 | 52.52 | 2 | 441.2 | 11.5 | 135.7 | 12.8 |
| 1 2 −13 | 1.7335 | 52.76 | 2 | 306.6 | 5.5 | 75.7 | 4.0 |
| 3 2 10 | 1.7273 | 52.97 | 2 | 146.7 | 1.2 | 54.6 | 2.1 |
| 2 1 14 | 1.7261 | 53.01 | 2 | 285.1 | 4.7 | 70.2 | 3.4 |
| 3 0 −6 | 1.7252 | 53.04 | 2 | 177.7 | 1.8 | 55.3 | 2.1 |
| −1 1 14 | 1.7070 | 53.65 | 2 | 268.9 | 4.1 | 56.1 | 2.1 |
| 1 −1 14 | 1.6794 | 54.60 | 2 | 202.2 | 2.2 | 65.6 | 2.8 |
| 2 1 −14 | 1.6585 | 55.35 | 2 | 189.5 | 1.9 | 58.5 | 2.2 |
| 1 2 −14 | 1.6459 | 55.81 | 2 | 240.7 | 3.0 | 60.7 | 2.3 |
| 2 1 15 | 1.6391 | 56.06 | 2 | 226.4 | 2.6 | 55.2 | 1.9 |
| 3 0 −8 | 1.6364 | 56.16 | 2 | 237.7 | 2.9 | 68.5 | 2.9 |
| 0 3 9 | 1.6348 | 56.22 | 2 | 227.3 | 2.6 | 75.3 | 3.5 |
| −1 1 15 | 1.6215 | 56.73 | 2 | 192.9 | 1.8 | 58.8 | 2.1 |
| 4 2 1 | 1.6176 | 56.87 | 2 | 184.7 | 1.7 | 74.3 | 3.4 |
| 4 2 0 | 1.6161 | 56.93 | 2 | 159.8 | 1.3 | 61.9 | 2.3 |
| 0 3 −8 | 1.6160 | 56.94 | 2 | 229.0 | 2.6 | 62.1 | 2.4 |
| 3 0 9 | 1.6107 | 57.14 | 2 | 267.3 | 3.5 | 68.1 | 2.8 |
| 3 3 −8 | 1.6018 | 57.49 | 2 | 309.0 | 4.6 | 81.8 | 4.0 |
| 2 4 4 | 1.5972 | 57.67 | 2 | 211.4 | 2.1 | 81.6 | 4.0 |
| 4 2 −2 | 1.5971 | 57.67 | 2 | 149.5 | 1.1 | 67.8 | 2.8 |
| 3 3 10 | 1.5947 | 57.77 | 2 | 275.3 | 3.6 | 75.8 | 3.4 |
| 2 −2 3 | 1.5929 | 57.84 | 2 | 192.9 | 1.8 | 61.7 | 2.3 |
| 3 0 −9 | 1.5890 | 57.99 | 2 | 211.6 | 2.1 | 58.2 | 2.0 |
| −2 2 4 | 1.5861 | 58.11 | 2 | 293.1 | 4.0 | 78.4 | 3.6 |
| 2 4 5 | 1.5795 | 58.38 | 2 | 264.7 | 3.3 | 90.5 | 4.8 |
| 2 4 −3 | 1.5761 | 58.52 | 2 | 313.8 | 4.5 | 65.9 | 2.5 |
| 2 −2 4 | 1.5733 | 58.63 | 2 | 286.1 | 3.8 | 74.3 | 3.2 |
| 4 2 5 | 1.5708 | 58.73 | 2 | 329.0 | 5.0 | 80.2 | 3.7 |
| 4 2 −4 | 1.5588 | 59.23 | 2 | 463.5 | 9.7 | 153.3 | 13.5 |
| 2 4 6 | 1.5574 | 59.29 | 2 | 364.6 | 6.0 | 111.5 | 7.1 |
| 2 −2 5 | 1.5495 | 59.62 | 2 | 342.5 | 5.2 | 131.8 | 9.9 |
| 0 0 18 | 1.5436 | 59.87 | 2 | 564.1 | 14.0 | 179.5 | 18.2 |
| 2 4 −5 | 1.5269 | 60.59 | 2 | 195.4 | 1.6 | 59.3 | 2.0 |
| 4 2 −7 | 1.4740 | 63.01 | 2 | 241.0 | 2.3 | 60.3 | 1.9 |
| 2 4 9 | 1.4710 | 63.16 | 2 | 273.2 | 2.9 | 83.8 | 3.7 |
| 2 4 −7 | 1.4655 | 63.42 | 2 | 133.7 | 0.7 | 66.8 | 2.3 |
| 2 −2 8 | 1.4595 | 63.71 | 2 | 346.2 | 4.6 | 102.6 | 5.4 |
| 4 2 −8 | 1.4408 | 64.64 | 2 | 215.5 | 1.7 | 80.4 | 3.3 |
| 2 4 10 | 1.4374 | 64.81 | 2 | 235.0 | 2.0 | 73.7 | 2.7 |
| 1 2 18 | 1.4285 | 65.26 | 2 | 163.9 | 1.0 | 67.0 | 2.2 |
| 2 −2 9 | 1.4253 | 65.43 | 2 | 161.4 | 0.9 | 80.5 | 3.2 |
| −2 2 10 | 1.4122 | 66.11 | 2 | 321.8 | 3.7 | 100.5 | 5.0 |
| 2 4 −9 | 1.3966 | 66.94 | 2 | 305.2 | 3.2 | 94.2 | 4.3 |
| 4 2 11 | 1.3899 | 67.32 | 2 | 290.5 | 2.9 | 76.1 | 2.8 |

### Ordering F1-1

DFT's static cell, in P1, has a = 6.441, b = 6.441 and c = 27.664 Å, with α = 89.0°, β = 86.4° and γ = 60.0°. The thermal strain comes from the learned potential's phonons in twelve strained cells. To first order it is the elastic compliance times Σ E·γ/V, where E is a mode's energy with its zero-point part, γ its Grüneisen tensor and V the volume. At 300 K that gives 0.48%, 0.62% and 0.98% along a, b and c. The cell then has a = 6.472, b = 6.481 and c = 27.934 Å, with α = 88.7°, β = 86.4° and γ = 60.0°, which is 2.0% larger in volume. The fractional coordinates are left as DFT's.

#### Thermal motion

An atom of mass m has U = Σ E·e·e*/(m·ω²), averaged over the mesh's wave vectors and summed over the branches, where E is a mode's energy with its zero-point part and e the atom's part of its eigenvector. These come from the learned potential's harmonic phonons, on a mesh of 12×12×2. A finite mesh misses a little of the longest waves' motion. At 300 K the distinct sites have the following, in Å², with B = 8π²U for the mean.

| Element and Wyckoff letter | x | y | z | Least U | Middle | Greatest | Mean U | B |
| --- | --- | --- | --- | --- | --- | --- | --- | --- |
| O a | 0.2258 | 0.9377 | 0.0016 | 0.0089 | 0.0110 | 0.0154 | 0.0118 | 0.93 |
| O a | 0.6745 | 0.4955 | 0.0017 | 0.0088 | 0.0107 | 0.0156 | 0.0117 | 0.92 |
| O a | 0.2054 | 0.4270 | 0.9929 | 0.0098 | 0.0128 | 0.0167 | 0.0131 | 1.04 |
| Fe a | 0.4480 | 0.3548 | 0.7241 | 0.0127 | 0.0133 | 0.0233 | 0.0164 | 1.30 |
| Fe a | 0.5288 | 0.6657 | 0.4977 | 0.0126 | 0.0129 | 0.0228 | 0.0161 | 1.27 |
| Fe a | 0.1257 | 0.0125 | 0.7242 | 0.0129 | 0.0131 | 0.0234 | 0.0165 | 1.30 |
| Fe a | 0.8923 | 0.1615 | 0.0206 | 0.0093 | 0.0130 | 0.0200 | 0.0141 | 1.11 |
| Fe a | 0.8548 | 0.0015 | 0.4974 | 0.0126 | 0.0129 | 0.0229 | 0.0161 | 1.27 |
| Co a | 0.2527 | 0.3188 | 0.2740 | 0.0115 | 0.0122 | 0.0224 | 0.0154 | 1.21 |
| Co a | 0.9190 | 0.9857 | 0.2737 | 0.0117 | 0.0121 | 0.0226 | 0.0154 | 1.22 |
| Co a | 0.1915 | 0.3360 | 0.4975 | 0.0122 | 0.0125 | 0.0225 | 0.0157 | 1.24 |
| Co a | 0.7873 | 0.6875 | 0.7240 | 0.0126 | 0.0128 | 0.0229 | 0.0161 | 1.27 |
| Co a | 0.5859 | 0.6523 | 0.2738 | 0.0115 | 0.0122 | 0.0224 | 0.0154 | 1.21 |
| Zn a | 0.3640 | 0.5968 | 0.9682 | 0.0096 | 0.0148 | 0.0173 | 0.0139 | 1.10 |
| Zn a | 0.2350 | 0.3843 | 0.0613 | 0.0132 | 0.0170 | 0.0214 | 0.0172 | 1.36 |
| Zn a | 0.3222 | 0.0976 | 0.9508 | 0.0113 | 0.0124 | 0.0409 | 0.0215 | 1.70 |
| Zn a | 0.4802 | 0.7618 | 0.0487 | 0.0118 | 0.0141 | 0.0159 | 0.0139 | 1.10 |
| Zn a | 0.8886 | 0.5741 | 0.9624 | 0.0106 | 0.0127 | 0.0236 | 0.0156 | 1.23 |
| Br a | 0.2696 | 0.9827 | 0.2218 | 0.0126 | 0.0135 | 0.0173 | 0.0145 | 1.14 |
| Br a | 0.7702 | 0.3537 | 0.7765 | 0.0138 | 0.0142 | 0.0176 | 0.0152 | 1.20 |
| Br a | 0.4709 | 0.6835 | 0.6702 | 0.0136 | 0.0141 | 0.0176 | 0.0151 | 1.19 |
| Br a | 0.5704 | 0.9889 | 0.3255 | 0.0127 | 0.0133 | 0.0168 | 0.0142 | 1.12 |
| Br a | 0.1755 | 0.6695 | 0.5507 | 0.0134 | 0.0141 | 0.0171 | 0.0149 | 1.17 |
| Br a | 0.2075 | 0.9997 | 0.4445 | 0.0133 | 0.0139 | 0.0171 | 0.0148 | 1.17 |
| Br a | 0.7507 | 0.9946 | 0.9417 | 0.0118 | 0.0122 | 0.0232 | 0.0158 | 1.24 |
| Br a | 0.6393 | 0.0075 | 0.0758 | 0.0102 | 0.0163 | 0.0219 | 0.0161 | 1.28 |
| Br a | 0.9337 | 0.6487 | 0.2220 | 0.0125 | 0.0135 | 0.0172 | 0.0144 | 1.14 |
| Br a | 0.4451 | 0.0183 | 0.7774 | 0.0139 | 0.0140 | 0.0176 | 0.0152 | 1.20 |
| Br a | 0.1370 | 0.3498 | 0.6706 | 0.0138 | 0.0139 | 0.0175 | 0.0151 | 1.19 |
| Br a | 0.2368 | 0.6563 | 0.3252 | 0.0126 | 0.0132 | 0.0172 | 0.0143 | 1.13 |
| Br a | 0.8435 | 0.3402 | 0.5509 | 0.0135 | 0.0141 | 0.0171 | 0.0149 | 1.17 |
| Br a | 0.8763 | 0.6598 | 0.4438 | 0.0136 | 0.0136 | 0.0171 | 0.0148 | 1.17 |
| Br a | 0.4181 | 0.7078 | 0.8903 | 0.0152 | 0.0312 | 0.0487 | 0.0317 | 2.50 |
| Br a | 0.2803 | 0.6581 | 0.1118 | 0.0134 | 0.0151 | 0.0247 | 0.0177 | 1.40 |
| Br a | 0.6024 | 0.3134 | 0.2220 | 0.0129 | 0.0132 | 0.0173 | 0.0145 | 1.14 |
| Br a | 0.0962 | 0.6930 | 0.7779 | 0.0137 | 0.0144 | 0.0182 | 0.0154 | 1.22 |
| Br a | 0.8033 | 0.0102 | 0.6710 | 0.0137 | 0.0142 | 0.0173 | 0.0151 | 1.19 |
| Br a | 0.9035 | 0.3223 | 0.3254 | 0.0127 | 0.0132 | 0.0170 | 0.0143 | 1.13 |
| Br a | 0.5074 | 0.0090 | 0.5508 | 0.0137 | 0.0138 | 0.0171 | 0.0149 | 1.17 |
| Br a | 0.5390 | 0.3290 | 0.4439 | 0.0133 | 0.0139 | 0.0171 | 0.0148 | 1.17 |
| Br a | 0.0709 | 0.3459 | 0.8888 | 0.0154 | 0.0226 | 0.0441 | 0.0274 | 2.16 |
| Br a | 0.9443 | 0.3170 | 0.1030 | 0.0127 | 0.0172 | 0.0247 | 0.0182 | 1.43 |

| T (K) | Mean U of O | Mean U of Fe | Mean U of Co | Mean U of Zn | Mean U of Br |
| --- | --- | --- | --- | --- | --- |
| 0 | 0.0032 | 0.0026 | 0.0025 | 0.0024 | 0.0023 |
| 100 | 0.0055 | 0.0059 | 0.0058 | 0.0060 | 0.0059 |
| 200 | 0.0087 | 0.0108 | 0.0106 | 0.0111 | 0.0111 |
| 300 | 0.0122 | 0.0158 | 0.0156 | 0.0164 | 0.0164 |
| 400 | 0.0158 | 0.0210 | 0.0207 | 0.0218 | 0.0217 |
| 600 | 0.0233 | 0.0313 | 0.0309 | 0.0326 | 0.0325 |
| 900 | 0.0345 | 0.0469 | 0.0462 | 0.0488 | 0.0487 |

#### The strongest X-ray line, worked through

For 0 0 4, d = 6.9693 Å, so 2θ = 12.69° and sin θ/λ = 0.0717 per Å. Each element's sum is over its atoms in the calculated cell of 42, and holds their phases and thermal factors.

| Element | f (electrons) | Sum, real part | Imaginary part |
| --- | --- | --- | --- |
| O | 7.59 | 2.963 | −0.093 |
| Fe | 24.67 | 4.418 | −0.831 |
| Co | 25.72 | 4.233 | 1.010 |
| Zn | 28.85 | 1.966 | −0.521 |
| Br | 33.60 | −0.108 | 0.064 |

Adding f times each sum gives |F| = 293.6 electrons. The line's strength is |F|² times the number of equivalent reflections, 2, times the Lorentz and polarisation factor (1 + cos²2θ)/(sin²θ·cos θ) = 160.7. Neutrons have the same form without the factor 1 + cos²2θ.

#### Lines

From 2θ = 3.1° to 70°, 340 distinct reflections reach 1% of the strongest for X-rays or for neutrons. These are the 150 strongest. Reflections that overlap are listed apart.

| h k l | d (Å) | 2θ (°) | Equivalents | X-ray F (electrons) | X-ray strength (strongest = 100) | Neutron F (fm) | Neutron strength (strongest = 100) |
| --- | --- | --- | --- | --- | --- | --- | --- |
| 0 0 1 | 27.8770 | 3.17 | 2 | 11.6 | 2.6 | 15.7 | 61.1 |
| 0 0 2 | 13.9385 | 6.34 | 2 | 23.9 | 2.7 | 29.7 | 54.5 |
| 0 0 3 | 9.2923 | 9.51 | 2 | 82.5 | 14.1 | 30.0 | 24.8 |
| 0 0 4 | 6.9693 | 12.69 | 2 | 293.6 | 100.0 | 80.4 | 100.0 |
| 1 1 0 | 5.6031 | 15.80 | 2 | 42.2 | 1.3 | 19.4 | 3.8 |
| 0 0 5 | 5.5754 | 15.88 | 2 | 229.7 | 38.8 | 37.2 | 13.8 |
| 1 0 1 | 5.5475 | 15.96 | 2 | 36.0 | 0.9 | 19.9 | 3.9 |
| 0 1 −1 | 5.5104 | 16.07 | 2 | 9.4 | 0.1 | 17.3 | 2.9 |
| 1 1 2 | 5.2912 | 16.74 | 2 | 35.2 | 0.8 | 19.5 | 3.4 |
| 0 0 6 | 4.6462 | 19.09 | 2 | 114.5 | 6.6 | 5.4 | 0.2 |
| 0 0 7 | 3.9824 | 22.31 | 2 | 112.8 | 4.6 | 13.6 | 0.9 |
| 1 1 −6 | 3.4918 | 25.49 | 2 | 93.2 | 2.4 | 28.8 | 3.3 |
| 0 0 8 | 3.4846 | 25.54 | 2 | 168.4 | 7.8 | 24.8 | 2.4 |
| 1 2 0 | 3.2397 | 27.51 | 2 | 108.2 | 2.8 | 12.2 | 0.5 |
| 1 −1 0 | 3.2335 | 27.56 | 2 | 187.4 | 8.2 | 39.5 | 5.3 |
| 0 1 7 | 3.2324 | 27.57 | 2 | 64.3 | 1.0 | 29.8 | 3.0 |
| 2 1 1 | 3.2315 | 27.58 | 2 | 139.9 | 4.6 | 24.8 | 2.1 |
| 1 −1 1 | 3.2269 | 27.62 | 2 | 131.0 | 4.0 | 38.4 | 5.0 |
| 1 −1 2 | 3.1781 | 28.05 | 2 | 155.3 | 5.4 | 46.2 | 7.0 |
| 1 1 −7 | 3.1720 | 28.11 | 2 | 128.5 | 3.7 | 33.5 | 3.7 |
| 1 2 −2 | 3.1396 | 28.41 | 2 | 107.1 | 2.5 | 39.3 | 5.0 |
| −1 1 2 | 3.1223 | 28.57 | 2 | 160.5 | 5.6 | 46.2 | 6.8 |
| 2 1 3 | 3.1123 | 28.66 | 2 | 141.0 | 4.3 | 37.8 | 4.5 |
| 0 0 9 | 3.0974 | 28.80 | 2 | 336.4 | 24.1 | 86.7 | 23.6 |
| 1 −1 3 | 3.0928 | 28.84 | 2 | 160.1 | 5.4 | 18.3 | 1.0 |
| 1 2 −3 | 3.0373 | 29.38 | 2 | 210.5 | 9.0 | 48.7 | 7.2 |
| 1 1 8 | 3.0277 | 29.48 | 2 | 106.1 | 2.3 | 31.4 | 3.0 |
| −1 1 3 | 3.0165 | 29.59 | 2 | 209.0 | 8.8 | 49.1 | 7.2 |
| 2 1 4 | 3.0037 | 29.72 | 2 | 329.3 | 21.6 | 74.8 | 16.6 |
| 2 1 −3 | 2.9923 | 29.83 | 2 | 149.1 | 4.4 | 38.3 | 4.3 |
| 1 −1 4 | 2.9793 | 29.97 | 2 | 275.6 | 14.9 | 69.3 | 14.0 |
| 1 2 4 | 2.9642 | 30.12 | 2 | 218.0 | 9.2 | 56.1 | 9.1 |
| 1 2 −4 | 2.9121 | 30.68 | 2 | 418.4 | 32.6 | 111.5 | 34.6 |
| 1 1 −8 | 2.8948 | 30.86 | 2 | 129.6 | 3.1 | 48.1 | 6.4 |
| −1 1 4 | 2.8892 | 30.93 | 2 | 434.0 | 34.4 | 109.9 | 33.2 |
| 2 1 5 | 2.8746 | 31.09 | 2 | 366.8 | 24.3 | 98.5 | 26.4 |
| 2 1 −4 | 2.8619 | 31.23 | 2 | 606.5 | 65.9 | 143.4 | 55.4 |
| 1 −1 5 | 2.8473 | 31.39 | 2 | 547.0 | 53.0 | 120.3 | 38.6 |
| 1 2 5 | 2.8298 | 31.59 | 2 | 655.9 | 75.2 | 148.6 | 58.2 |
| 1 1 9 | 2.7701 | 32.29 | 2 | 129.2 | 2.8 | 38.6 | 3.8 |
| −1 1 5 | 2.7496 | 32.54 | 2 | 171.8 | 4.8 | 48.8 | 6.0 |
| 2 1 6 | 2.7342 | 32.73 | 2 | 117.6 | 2.2 | 43.6 | 4.7 |
| 2 1 −5 | 2.7208 | 32.89 | 2 | 269.0 | 11.6 | 52.3 | 6.7 |
| 1 −1 6 | 2.7056 | 33.08 | 2 | 212.2 | 7.1 | 52.9 | 6.8 |
| 0 2 3 | 2.6781 | 33.43 | 2 | 102.6 | 1.6 | 34.2 | 2.8 |
| 2 2 −3 | 2.6460 | 33.85 | 2 | 104.9 | 1.7 | 45.4 | 4.8 |
| 1 2 −6 | 2.6290 | 34.08 | 2 | 256.7 | 9.8 | 80.5 | 14.9 |
| −1 1 6 | 2.6054 | 34.39 | 2 | 171.9 | 4.3 | 57.6 | 7.5 |
| 0 2 4 | 2.5933 | 34.56 | 2 | 123.8 | 2.2 | 40.1 | 3.6 |
| 2 1 7 | 2.5899 | 34.61 | 2 | 209.5 | 6.3 | 66.4 | 9.8 |
| 2 1 −6 | 2.5765 | 34.79 | 2 | 53.2 | 0.4 | 37.5 | 3.1 |
| 1 −1 7 | 2.5612 | 35.01 | 2 | 100.5 | 1.4 | 37.6 | 3.1 |
| 1 1 10 | 2.5472 | 35.21 | 2 | 118.0 | 1.9 | 47.3 | 4.8 |
| 1 2 7 | 2.5422 | 35.28 | 2 | 150.3 | 3.1 | 56.2 | 6.8 |
| 1 2 −7 | 2.4851 | 36.12 | 2 | 203.1 | 5.4 | 56.5 | 6.6 |
| −1 1 7 | 2.4623 | 36.46 | 2 | 169.8 | 3.7 | 40.6 | 3.3 |
| 2 2 −5 | 2.4545 | 36.58 | 2 | 130.9 | 2.2 | 42.6 | 3.6 |
| 2 1 8 | 2.4472 | 36.69 | 2 | 323.5 | 13.2 | 77.5 | 12.0 |
| 2 1 −7 | 2.4341 | 36.90 | 2 | 185.1 | 4.3 | 52.6 | 5.5 |
| 1 −1 8 | 2.4193 | 37.13 | 2 | 290.1 | 10.3 | 79.6 | 12.4 |
| 1 2 8 | 2.4006 | 37.43 | 2 | 277.4 | 9.3 | 74.4 | 10.7 |
| 2 1 −8 | 2.2973 | 39.18 | 2 | 392.9 | 16.8 | 101.4 | 18.2 |
| 1 −1 9 | 2.2831 | 39.44 | 2 | 368.1 | 14.6 | 90.8 | 14.5 |
| 1 2 9 | 2.2653 | 39.76 | 2 | 353.4 | 13.2 | 86.2 | 12.9 |
| 1 2 −9 | 2.2133 | 40.73 | 2 | 277.3 | 7.7 | 64.1 | 6.8 |
| −1 1 9 | 2.1931 | 41.13 | 2 | 365.8 | 13.1 | 95.9 | 15.0 |
| 2 1 10 | 2.1796 | 41.39 | 2 | 258.6 | 6.5 | 67.0 | 7.2 |
| 2 1 −9 | 2.1679 | 41.63 | 2 | 198.6 | 3.8 | 36.7 | 2.1 |
| 1 −1 10 | 2.1547 | 41.89 | 2 | 199.5 | 3.7 | 41.1 | 2.7 |
| 1 2 10 | 2.1378 | 42.24 | 2 | 269.6 | 6.7 | 62.5 | 6.1 |
| 1 2 −10 | 2.0892 | 43.27 | 2 | 281.3 | 6.9 | 88.9 | 11.8 |
| −1 1 10 | 2.0706 | 43.68 | 2 | 209.3 | 3.7 | 64.3 | 6.0 |
| 2 1 11 | 2.0580 | 43.96 | 2 | 258.5 | 5.6 | 80.9 | 9.5 |
| 2 1 −10 | 2.0471 | 44.21 | 2 | 223.0 | 4.1 | 61.9 | 5.5 |
| 1 −1 11 | 2.0348 | 44.49 | 2 | 164.4 | 2.2 | 49.4 | 3.5 |
| 2 1 −11 | 1.9351 | 46.92 | 2 | 149.0 | 1.6 | 51.0 | 3.4 |
| 1 −1 12 | 1.9237 | 47.21 | 2 | 159.2 | 1.8 | 58.2 | 4.3 |
| 1 2 12 | 1.9090 | 47.60 | 2 | 206.7 | 3.0 | 72.9 | 6.7 |
| 0 3 0 | 1.8700 | 48.65 | 2 | 658.6 | 29.1 | 176.4 | 37.9 |
| 3 3 1 | 1.8698 | 48.66 | 2 | 639.9 | 27.5 | 176.3 | 37.8 |
| 3 3 0 | 1.8677 | 48.72 | 2 | 376.0 | 9.5 | 109.3 | 14.5 |
| 3 0 1 | 1.8674 | 48.72 | 2 | 650.5 | 28.3 | 176.5 | 37.8 |
| 0 3 −1 | 1.8671 | 48.73 | 2 | 267.4 | 4.8 | 87.6 | 9.3 |
| 3 0 0 | 1.8641 | 48.81 | 2 | 277.6 | 5.1 | 86.3 | 9.0 |
| 3 0 2 | 1.8624 | 48.86 | 2 | 100.9 | 0.7 | 51.8 | 3.2 |
| 3 0 −1 | 1.8526 | 49.14 | 2 | 171.1 | 1.9 | 47.9 | 2.7 |
| −1 1 12 | 1.8517 | 49.16 | 2 | 242.3 | 3.8 | 58.2 | 4.0 |
| 2 1 13 | 1.8410 | 49.47 | 2 | 300.4 | 5.8 | 76.5 | 6.9 |
| 0 3 3 | 1.8298 | 49.79 | 2 | 133.2 | 1.1 | 51.2 | 3.1 |
| 1 2 13 | 1.8076 | 50.45 | 2 | 185.2 | 2.1 | 51.2 | 3.0 |
| 3 0 5 | 1.8006 | 50.66 | 2 | 183.4 | 2.1 | 56.5 | 3.6 |
| 3 3 5 | 1.7983 | 50.73 | 2 | 253.0 | 3.9 | 68.8 | 5.4 |
| 2 −1 9 | 1.7881 | 51.04 | 2 | 126.2 | 1.0 | 55.4 | 3.4 |
| 3 3 −4 | 1.7819 | 51.23 | 2 | 259.2 | 4.0 | 77.2 | 6.6 |
| 0 3 −5 | 1.7783 | 51.34 | 2 | 188.3 | 2.1 | 64.7 | 4.7 |
| 3 0 −4 | 1.7746 | 51.45 | 2 | 204.0 | 2.5 | 69.0 | 5.3 |
| 1 2 −13 | 1.7693 | 51.62 | 2 | 466.4 | 12.8 | 120.0 | 15.9 |
| 0 3 5 | 1.7677 | 51.67 | 2 | 223.7 | 2.9 | 75.7 | 6.3 |
| 3 0 6 | 1.7670 | 51.69 | 2 | 158.2 | 1.5 | 58.5 | 3.8 |
| −1 1 13 | 1.7549 | 52.07 | 2 | 400.5 | 9.2 | 111.8 | 13.6 |
| 2 1 14 | 1.7450 | 52.39 | 2 | 415.8 | 9.8 | 114.0 | 14.0 |
| 2 1 −13 | 1.7365 | 52.67 | 2 | 315.9 | 5.6 | 100.9 | 10.9 |
| 1 −1 14 | 1.7268 | 52.99 | 2 | 291.6 | 4.7 | 94.3 | 9.4 |
| 2 −1 10 | 1.7263 | 53.00 | 2 | 147.0 | 1.2 | 51.5 | 2.8 |
| 1 2 14 | 1.7143 | 53.40 | 2 | 254.2 | 3.5 | 76.8 | 6.1 |
| 1 2 −14 | 1.6791 | 54.61 | 2 | 211.4 | 2.3 | 70.7 | 5.0 |
| −1 1 14 | 1.6659 | 55.08 | 2 | 226.7 | 2.6 | 68.9 | 4.7 |
| 0 3 8 | 1.6410 | 55.99 | 2 | 218.0 | 2.3 | 66.0 | 4.2 |
| 0 0 17 | 1.6398 | 56.04 | 2 | 232.5 | 2.6 | 70.8 | 4.8 |
| 3 3 9 | 1.6360 | 56.18 | 2 | 226.3 | 2.5 | 68.8 | 4.6 |
| 2 −2 1 | 1.6178 | 56.87 | 2 | 196.4 | 1.8 | 68.1 | 4.4 |
| 2 −2 0 | 1.6168 | 56.91 | 2 | 159.2 | 1.2 | 64.4 | 3.9 |
| 4 2 2 | 1.6158 | 56.95 | 2 | 150.0 | 1.1 | 58.7 | 3.2 |
| 2 4 −1 | 1.6150 | 56.98 | 2 | 143.1 | 1.0 | 54.9 | 2.8 |
| 3 3 −8 | 1.6129 | 57.06 | 2 | 249.7 | 2.9 | 65.9 | 4.1 |
| 0 3 −9 | 1.6079 | 57.25 | 2 | 290.7 | 3.9 | 72.6 | 4.9 |
| 3 0 −8 | 1.6043 | 57.39 | 2 | 315.5 | 4.6 | 78.1 | 5.7 |
| 2 −2 3 | 1.6038 | 57.41 | 2 | 167.5 | 1.3 | 69.5 | 4.5 |
| 4 2 4 | 1.5955 | 57.74 | 2 | 207.1 | 1.9 | 61.5 | 3.5 |
| 3 0 10 | 1.5942 | 57.79 | 2 | 259.7 | 3.1 | 72.6 | 4.9 |
| 0 3 9 | 1.5940 | 57.80 | 2 | 235.6 | 2.5 | 63.4 | 3.7 |
| 2 4 −3 | 1.5896 | 57.97 | 2 | 164.4 | 1.2 | 53.6 | 2.6 |
| 2 4 4 | 1.5859 | 58.12 | 2 | 278.5 | 3.5 | 95.6 | 8.3 |
| 4 2 5 | 1.5779 | 58.44 | 2 | 256.3 | 2.9 | 84.6 | 6.5 |
| 4 2 −3 | 1.5742 | 58.59 | 2 | 306.3 | 4.1 | 84.9 | 6.5 |
| 2 4 −4 | 1.5698 | 58.77 | 2 | 322.0 | 4.5 | 75.5 | 5.1 |
| 2 −2 5 | 1.5698 | 58.77 | 2 | 308.6 | 4.2 | 97.5 | 8.5 |
| 2 4 5 | 1.5653 | 58.96 | 2 | 229.1 | 2.3 | 62.2 | 3.5 |
| −2 2 4 | 1.5612 | 59.13 | 2 | 461.7 | 9.2 | 126.2 | 14.1 |
| 0 2 −15 | 1.5564 | 59.33 | 2 | 118.1 | 0.6 | 55.8 | 2.7 |
| 4 2 6 | 1.5561 | 59.34 | 2 | 362.1 | 5.6 | 89.6 | 7.1 |
| 1 2 16 | 1.5496 | 59.62 | 2 | 122.9 | 0.6 | 57.2 | 2.9 |
| 0 0 18 | 1.5487 | 59.65 | 2 | 534.4 | 12.1 | 170.3 | 25.4 |
| 2 4 −5 | 1.5459 | 59.77 | 2 | 312.4 | 4.1 | 102.0 | 9.1 |
| 2 4 6 | 1.5407 | 59.99 | 2 | 183.0 | 1.4 | 59.5 | 3.1 |
| 4 2 −5 | 1.5254 | 60.66 | 2 | 209.2 | 1.8 | 91.6 | 7.2 |
| 2 −2 7 | 1.5195 | 60.92 | 2 | 156.2 | 1.0 | 64.6 | 3.5 |
| 2 4 −7 | 1.4885 | 62.33 | 2 | 109.8 | 0.5 | 65.2 | 3.5 |
| −2 2 7 | 1.4774 | 62.85 | 2 | 232.2 | 2.0 | 70.6 | 4.0 |
| 4 2 9 | 1.4705 | 63.18 | 2 | 299.2 | 3.3 | 91.5 | 6.7 |
| 2 4 −8 | 1.4560 | 63.88 | 2 | 331.0 | 4.0 | 93.9 | 7.0 |
| −2 2 8 | 1.4446 | 64.45 | 2 | 205.6 | 1.5 | 67.9 | 3.6 |
| 4 2 10 | 1.4373 | 64.81 | 2 | 229.5 | 1.9 | 63.9 | 3.2 |
| 4 2 −8 | 1.4309 | 65.14 | 2 | 168.6 | 1.0 | 70.7 | 3.8 |
| 2 −2 10 | 1.4236 | 65.51 | 2 | 182.4 | 1.1 | 72.0 | 4.0 |
| 2 4 −9 | 1.4219 | 65.60 | 2 | 185.0 | 1.2 | 62.8 | 3.0 |
| 2 4 10 | 1.4149 | 65.97 | 2 | 306.0 | 3.2 | 95.9 | 7.0 |
| 4 2 −9 | 1.3961 | 66.98 | 2 | 288.5 | 2.7 | 93.5 | 6.5 |
| 2 −2 11 | 1.3886 | 67.39 | 2 | 236.5 | 1.8 | 73.9 | 4.0 |
| 2 4 −11 | 1.3507 | 69.54 | 2 | 159.6 | 0.8 | 79.0 | 4.4 |

### Limits

As a test, six supercells were drawn from the harmonic phonons' own distribution of displacements, with zero-point motion. This is the rms force that the harmonic constants miss in them, as a share of the whole, at the first of 100, 300 and 600 K where it passes 40%. The test's supercell is smaller than the phonons', and has harmonic constants of its own. A large share need not shift an element's mean frequency much.

| T (K) | All atoms of ordering F1-431 | O | Fe | Co | Zn | Br |
| --- | --- | --- | --- | --- | --- | --- |
| 600 | 44% | 36% | 44% | 47% | 49% | 43% |

| T (K) | All atoms of ordering F1-1 | O | Fe | Co | Zn | Br |
| --- | --- | --- | --- | --- | --- | --- |
| 300 | 40% | 36% | 32% | 37% | 51% | 38% |
| 600 | 48% | 39% | 43% | 45% | 57% | 48% |

Texture, absorption, anomalous scattering and diffuse scattering are left out. Each ordering is periodic, so lines that come only from its order would be weaker, broader or absent in a disordered sample. The neutron pattern is the nuclei's alone, with no magnetic lines. In ordering F1-431 44% of the rms force at 600 K isn't harmonic, so its values at that temperature and above are rough. In ordering F1-1 48% of the rms force at 600 K isn't harmonic, so its values at that temperature and above are rough. For Zn in ordering F1-1 51% of the rms force isn't harmonic at 300 K, so that element's motion is rough from there. No separate long-range electric term is added to the phonons, so the splitting of longitudinal from transverse optical modes is missing at Γ and rough near it. Fluorescence from Co and Fe would raise the background at this wavelength (copper Kα₁).

DFT did not finish relaxing ordering F1-431, so its peaks' angles, and their shifts in the learned potential's cell, are for a cell that isn't at DFT's minimum.



Further known sources of error: the mesh of k-points or wave vectors.

## Local structure and the atoms' vibrations of polymorph F1

The phonons here are calculated in the learned interatomic potential that was used for the structure search.

Total scattering and X-ray absorption fine structure see distances between atoms, blurred by vibration. Neighbours tend to move together, so the blur is less than their separate motions would give. For two atoms joined by the unit vector d, the mean square relative displacement is σ² = d·U₁·d + d·U₂·d − 2⟨(d·u₁)(d·u₂)⟩, where U is an atom's own mean square displacement and the last term is summed over all the phonons with their phases.

Polymorph F1 is an ensemble of orderings. This covers ordering F1-431 (P1, 42 atoms) and ordering F1-1 (P1, 42 atoms), which stand for 66% and 30% of its weight at 300 K, each for itself and for any uncalculated orderings that are assigned to it.

### Ordering F1-431

The phonons are the learned potential's, from a supercell of 1680 atoms and a mesh of 12×12×2 wave vectors. Distances are those of its static structure, with no thermal expansion.

#### Near contacts

Each row is a set of contacts that symmetry makes equal, in the first shell of its two elements. Two elements are listed if their shortest distance is within 1.25 times the larger of their nearest-neighbour distances. A shell ends at the widest gap in their distances that begins within 1.35 times the shortest. σ² is in Å². The last column is the share of the two atoms' separate motion at 300 K that their moving together removes.

| Pair | Length (Å) | In the primitive cell | σ² at 20 K | σ² at 100 K | σ² at 200 K | σ² at 300 K | σ² at 450 K | σ² at 600 K | Correlation |
| --- | --- | --- | --- | --- | --- | --- | --- | --- | --- |
| Fe–O | 1.959 | 1 | 0.0029 | 0.0030 | 0.0033 | 0.0039 | 0.0051 | 0.0064 | 85% |
| Fe–O | 1.964 | 1 | 0.0029 | 0.0030 | 0.0034 | 0.0040 | 0.0052 | 0.0066 | 79% |
| Fe–O | 1.999 | 1 | 0.0031 | 0.0032 | 0.0037 | 0.0045 | 0.0059 | 0.0075 | 78% |
| Fe–O | 2.235 | 1 | 0.0050 | 0.0059 | 0.0082 | 0.0112 | 0.0159 | 0.0208 | 59% |
| Zn–O | 1.916 | 1 | 0.0025 | 0.0026 | 0.0029 | 0.0034 | 0.0043 | 0.0054 | 89% |
| Zn–O | 1.928 | 1 | 0.0027 | 0.0027 | 0.0030 | 0.0034 | 0.0044 | 0.0055 | 83% |
| Zn–O | 1.964 | 1 | 0.0029 | 0.0030 | 0.0034 | 0.0041 | 0.0053 | 0.0067 | 83% |
| Zn–O | 1.979 | 1 | 0.0030 | 0.0031 | 0.0036 | 0.0044 | 0.0058 | 0.0073 | 82% |
| Zn–O | 2.003 | 1 | 0.0032 | 0.0034 | 0.0041 | 0.0051 | 0.0069 | 0.0088 | 79% |
| Zn–O | 2.008 | 1 | 0.0033 | 0.0036 | 0.0044 | 0.0056 | 0.0076 | 0.0098 | 79% |
| Zn–O | 2.036 | 1 | 0.0034 | 0.0037 | 0.0045 | 0.0058 | 0.0078 | 0.0101 | 74% |
| Zn–O | 2.142 | 1 | 0.0047 | 0.0056 | 0.0079 | 0.0108 | 0.0153 | 0.0201 | 60% |
| Fe–Br | 2.466 | 1 | 0.0023 | 0.0026 | 0.0036 | 0.0049 | 0.0071 | 0.0093 | 82% |
| Fe–Br | 2.571 | 1 | 0.0029 | 0.0035 | 0.0053 | 0.0075 | 0.0109 | 0.0144 | 71% |
| Fe–Br | 2.601 | 1 | 0.0031 | 0.0038 | 0.0060 | 0.0085 | 0.0124 | 0.0164 | 75% |
| Fe–Br | 2.607 | 1 | 0.0031 | 0.0040 | 0.0063 | 0.0090 | 0.0132 | 0.0174 | 70% |
| Fe–Br | 2.609 | 1 | 0.0031 | 0.0040 | 0.0064 | 0.0091 | 0.0133 | 0.0175 | 70% |
| Fe–Br | 2.609 | 1 | 0.0031 | 0.0041 | 0.0066 | 0.0093 | 0.0137 | 0.0181 | 69% |
| Fe–Br | 2.609 | 1 | 0.0031 | 0.0041 | 0.0065 | 0.0093 | 0.0136 | 0.0180 | 70% |
| Fe–Br | 2.610 | 1 | 0.0031 | 0.0040 | 0.0064 | 0.0091 | 0.0133 | 0.0176 | 70% |
| Fe–Br | 2.610 | 1 | 0.0031 | 0.0041 | 0.0065 | 0.0093 | 0.0136 | 0.0180 | 70% |
| Fe–Br | 2.610 | 1 | 0.0031 | 0.0041 | 0.0065 | 0.0093 | 0.0136 | 0.0180 | 70% |
| Fe–Br | 2.610 | 1 | 0.0031 | 0.0041 | 0.0066 | 0.0093 | 0.0137 | 0.0181 | 69% |
| Fe–Br | 2.611 | 1 | 0.0032 | 0.0041 | 0.0066 | 0.0094 | 0.0138 | 0.0183 | 70% |
| Fe–Br | 2.611 | 1 | 0.0032 | 0.0041 | 0.0066 | 0.0094 | 0.0138 | 0.0182 | 70% |
| Fe–Br | 2.613 | 1 | 0.0031 | 0.0041 | 0.0065 | 0.0092 | 0.0135 | 0.0179 | 69% |
| Fe–Br | 2.613 | 1 | 0.0032 | 0.0042 | 0.0067 | 0.0095 | 0.0140 | 0.0185 | 69% |
| Fe–Br | 2.614 | 1 | 0.0032 | 0.0042 | 0.0067 | 0.0095 | 0.0140 | 0.0185 | 69% |
| Fe–Br | 2.615 | 1 | 0.0032 | 0.0041 | 0.0065 | 0.0093 | 0.0136 | 0.0180 | 69% |
| Fe–Br | 2.616 | 1 | 0.0032 | 0.0041 | 0.0066 | 0.0093 | 0.0137 | 0.0181 | 69% |
| Fe–Br | 2.617 | 1 | 0.0032 | 0.0042 | 0.0068 | 0.0097 | 0.0141 | 0.0187 | 69% |
| Fe–Br | 2.620 | 1 | 0.0032 | 0.0043 | 0.0070 | 0.0099 | 0.0146 | 0.0193 | 69% |
| Fe–Br | 2.625 | 1 | 0.0033 | 0.0044 | 0.0071 | 0.0101 | 0.0148 | 0.0196 | 68% |
| Fe–Br | 2.684 | 1 | 0.0036 | 0.0050 | 0.0084 | 0.0121 | 0.0178 | 0.0235 | 62% |
| Fe–Br | 2.692 | 1 | 0.0036 | 0.0051 | 0.0085 | 0.0122 | 0.0180 | 0.0238 | 59% |
| Fe–Br | 2.748 | 1 | 0.0040 | 0.0061 | 0.0104 | 0.0151 | 0.0223 | 0.0296 | 56% |
| Co–Br | 2.582 | 1 | 0.0031 | 0.0040 | 0.0064 | 0.0091 | 0.0133 | 0.0175 | 69% |
| Co–Br | 2.583 | 1 | 0.0031 | 0.0040 | 0.0064 | 0.0090 | 0.0132 | 0.0175 | 69% |
| Co–Br | 2.584 | 1 | 0.0031 | 0.0040 | 0.0065 | 0.0092 | 0.0135 | 0.0178 | 69% |
| Co–Br | 2.584 | 1 | 0.0031 | 0.0040 | 0.0064 | 0.0091 | 0.0134 | 0.0177 | 69% |
| Co–Br | 2.584 | 1 | 0.0031 | 0.0040 | 0.0065 | 0.0092 | 0.0135 | 0.0179 | 69% |
| Co–Br | 2.584 | 1 | 0.0031 | 0.0040 | 0.0064 | 0.0091 | 0.0133 | 0.0176 | 68% |
| Co–Br | 2.585 | 1 | 0.0031 | 0.0040 | 0.0064 | 0.0091 | 0.0133 | 0.0176 | 69% |
| Co–Br | 2.585 | 1 | 0.0031 | 0.0040 | 0.0064 | 0.0091 | 0.0134 | 0.0177 | 69% |
| Co–Br | 2.585 | 1 | 0.0031 | 0.0040 | 0.0065 | 0.0093 | 0.0136 | 0.0180 | 69% |
| Co–Br | 2.586 | 1 | 0.0031 | 0.0041 | 0.0065 | 0.0093 | 0.0136 | 0.0180 | 69% |
| Co–Br | 2.586 | 1 | 0.0031 | 0.0041 | 0.0065 | 0.0093 | 0.0137 | 0.0181 | 69% |
| Co–Br | 2.586 | 1 | 0.0031 | 0.0040 | 0.0064 | 0.0091 | 0.0134 | 0.0177 | 69% |
| Co–Br | 2.587 | 1 | 0.0031 | 0.0040 | 0.0065 | 0.0092 | 0.0135 | 0.0179 | 69% |
| Co–Br | 2.587 | 1 | 0.0031 | 0.0041 | 0.0066 | 0.0094 | 0.0137 | 0.0181 | 69% |
| Co–Br | 2.588 | 1 | 0.0031 | 0.0040 | 0.0065 | 0.0092 | 0.0135 | 0.0179 | 69% |
| Co–Br | 2.588 | 1 | 0.0031 | 0.0040 | 0.0065 | 0.0093 | 0.0136 | 0.0179 | 69% |
| Co–Br | 2.588 | 1 | 0.0031 | 0.0041 | 0.0065 | 0.0093 | 0.0136 | 0.0180 | 69% |
| Co–Br | 2.588 | 1 | 0.0031 | 0.0041 | 0.0065 | 0.0093 | 0.0137 | 0.0181 | 69% |
| Co–Br | 2.590 | 1 | 0.0032 | 0.0041 | 0.0066 | 0.0095 | 0.0139 | 0.0184 | 68% |
| Co–Br | 2.590 | 1 | 0.0031 | 0.0041 | 0.0066 | 0.0094 | 0.0138 | 0.0182 | 68% |
| Co–Br | 2.590 | 1 | 0.0032 | 0.0041 | 0.0067 | 0.0095 | 0.0139 | 0.0184 | 68% |
| Co–Br | 2.590 | 1 | 0.0032 | 0.0041 | 0.0067 | 0.0095 | 0.0140 | 0.0184 | 69% |
| Co–Br | 2.591 | 1 | 0.0031 | 0.0041 | 0.0066 | 0.0094 | 0.0138 | 0.0182 | 68% |
| Co–Br | 2.592 | 1 | 0.0032 | 0.0041 | 0.0066 | 0.0095 | 0.0139 | 0.0184 | 68% |
| Co–Br | 2.592 | 1 | 0.0032 | 0.0041 | 0.0067 | 0.0096 | 0.0140 | 0.0185 | 68% |
| Co–Br | 2.592 | 1 | 0.0032 | 0.0041 | 0.0067 | 0.0096 | 0.0140 | 0.0186 | 68% |
| Co–Br | 2.593 | 1 | 0.0032 | 0.0042 | 0.0068 | 0.0096 | 0.0141 | 0.0187 | 68% |
| Co–Br | 2.593 | 1 | 0.0032 | 0.0042 | 0.0067 | 0.0096 | 0.0141 | 0.0187 | 68% |
| Co–Br | 2.593 | 1 | 0.0032 | 0.0042 | 0.0067 | 0.0096 | 0.0141 | 0.0187 | 68% |
| Co–Br | 2.595 | 1 | 0.0032 | 0.0042 | 0.0068 | 0.0097 | 0.0142 | 0.0188 | 68% |
| Zn–Br | 2.335 | 1 | 0.0018 | 0.0020 | 0.0026 | 0.0035 | 0.0050 | 0.0065 | 88% |
| Zn–Br | 2.361 | 1 | 0.0020 | 0.0021 | 0.0029 | 0.0039 | 0.0056 | 0.0073 | 86% |
| Zn–Br | 2.386 | 1 | 0.0021 | 0.0023 | 0.0032 | 0.0043 | 0.0061 | 0.0080 | 85% |
| Zn–Br | 2.393 | 1 | 0.0021 | 0.0024 | 0.0033 | 0.0045 | 0.0065 | 0.0085 | 86% |
| Zn–Br | 2.408 | 1 | 0.0022 | 0.0025 | 0.0035 | 0.0049 | 0.0070 | 0.0092 | 84% |
| Zn–Br | 2.425 | 1 | 0.0022 | 0.0026 | 0.0037 | 0.0051 | 0.0074 | 0.0097 | 78% |
| Zn–Br | 2.468 | 1 | 0.0025 | 0.0030 | 0.0045 | 0.0063 | 0.0092 | 0.0121 | 76% |
| Zn–Br | 2.572 | 1 | 0.0034 | 0.0046 | 0.0076 | 0.0110 | 0.0162 | 0.0215 | 68% |
| Zn–Br | 2.592 | 1 | 0.0035 | 0.0051 | 0.0087 | 0.0126 | 0.0186 | 0.0247 | 64% |
| Zn–Br | 2.597 | 1 | 0.0036 | 0.0053 | 0.0091 | 0.0132 | 0.0196 | 0.0259 | 64% |
| Zn–Br | 2.598 | 1 | 0.0036 | 0.0053 | 0.0090 | 0.0130 | 0.0193 | 0.0255 | 63% |
| Zn–Br | 2.598 | 1 | 0.0036 | 0.0053 | 0.0091 | 0.0133 | 0.0196 | 0.0260 | 63% |
| Zn–Br | 2.608 | 1 | 0.0037 | 0.0056 | 0.0097 | 0.0140 | 0.0207 | 0.0275 | 61% |
| Zn–Br | 2.619 | 1 | 0.0038 | 0.0059 | 0.0103 | 0.0150 | 0.0222 | 0.0295 | 60% |

Where a shell is narrow, a measurement sees its thermal σ² and the static variance of its lengths added together. By kind, and split at any gap of over 0.2 Å, these are:

| Pair | Contacts in the primitive cell | Mean length (Å) | Static variance (Å²) | Thermal σ² at 20 K (Å²) | At 300 K | Range of lengths (Å) | Range of σ² at 300 K |
| --- | --- | --- | --- | --- | --- | --- | --- |
| Fe–O from 1.96 Å | 3 | 1.974 | 0.0003 | 0.0029 | 0.0041 | 1.959 to 1.999 | 0.0039 to 0.0045 |
| Fe–O from 2.23 Å | 1 | 2.235 | 0.0000 | 0.0050 | 0.0112 | 2.235 to 2.235 | 0.0112 to 0.0112 |
| Zn–O | 8 | 1.997 | 0.0044 | 0.0032 | 0.0053 | 1.916 to 2.142 | 0.0034 to 0.0108 |
| Fe–Br | 24 | 2.616 | 0.0022 | 0.0032 | 0.0096 | 2.466 to 2.748 | 0.0049 to 0.0151 |
| Co–Br | 30 | 2.588 | 0.0000 | 0.0031 | 0.0093 | 2.582 to 2.595 | 0.0090 to 0.0097 |
| Zn–Br | 14 | 2.497 | 0.0110 | 0.0029 | 0.0089 | 2.335 to 2.619 | 0.0035 to 0.0150 |

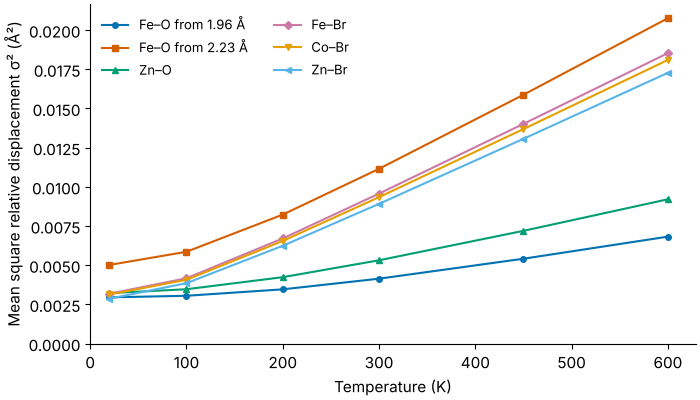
The mean σ² of each kind of near contact in ordering F1-431. A stiff bond has a small value that rises slowly.

#### Pair distribution

Every pair within 13.5 Å adds a Gaussian of variance σ² at its distance. With ρᵢⱼ(r) the pairs of two elements per Å and per atom, each counted from both of its atoms, ρ the atoms per Å³ and w an element's weight, G(r) = Σ wᵢ·wⱼ·ρᵢⱼ(r)/(⟨w⟩²·r) − 4πr·ρ. Here ρ = 1/23.695. For X-rays w is taken as the atomic number, and for neutrons it is the natural element's scattering length in pymatgen's table. At 300 K, in 1/Å²:

| r (Å) | X-rays | neutrons |
| --- | --- | --- |
| 1.20 | −0.64 | −0.64 |
| 1.30 | −0.69 | −0.69 |
| 1.40 | −0.74 | −0.74 |
| 1.50 | −0.80 | −0.80 |
| 1.60 | −0.85 | −0.85 |
| 1.70 | −0.90 | −0.90 |
| 1.80 | −0.94 | −0.89 |
| 1.90 | −0.79 | −0.18 |
| 2.00 | −0.76 | 0.12 |
| 2.10 | −1.01 | −0.72 |
| 2.20 | −1.10 | −0.96 |
| 2.30 | −0.71 | −0.71 |
| 2.40 | 0.25 | 0.04 |
| 2.50 | 1.88 | 1.39 |
| 2.60 | 3.07 | 2.59 |
| 2.70 | 1.18 | 1.11 |
| 2.80 | −0.76 | −0.66 |
| 2.90 | −1.34 | −1.21 |
| 3.00 | −1.40 | −1.25 |
| 3.10 | −1.29 | −1.05 |
| 3.20 | −1.21 | −0.86 |
| 3.30 | −1.13 | −0.71 |
| 3.40 | −0.63 | −0.24 |
| 3.50 | 0.96 | 1.15 |
| 3.60 | 3.43 | 3.29 |
| 3.70 | 4.72 | 4.40 |
| 3.80 | 3.57 | 3.38 |
| 3.90 | 1.41 | 1.41 |
| 4.00 | −0.17 | −0.08 |
| 4.10 | −1.03 | −0.92 |
| 4.20 | −1.41 | −1.31 |
| 4.30 | −1.32 | −1.28 |
| 4.40 | −0.74 | −0.82 |
| 4.50 | −0.18 | −0.35 |
| 4.60 | −0.35 | −0.46 |
| 4.70 | −1.08 | −1.01 |
| 4.80 | −1.58 | −1.43 |
| 4.90 | −1.53 | −1.43 |
| 5.00 | −0.99 | −0.96 |
| 5.10 | −0.18 | −0.20 |
| 5.20 | 0.29 | 0.23 |
| 5.30 | 0.00 | −0.02 |
| 5.40 | −0.61 | −0.52 |
| 5.50 | −1.10 | −0.89 |
| 5.60 | −1.25 | −0.96 |
| 5.70 | −0.68 | −0.49 |
| 5.80 | 0.41 | 0.35 |
| 5.90 | 0.86 | 0.68 |
| 6.00 | 0.21 | 0.14 |
| 6.10 | −0.42 | −0.36 |
| 6.20 | 0.13 | 0.20 |
| 6.30 | 1.91 | 1.91 |
| 6.40 | 3.49 | 3.44 |
| 6.50 | 3.16 | 3.06 |
| 6.60 | 1.18 | 1.08 |
| 6.70 | −0.75 | −0.75 |
| 6.80 | −1.74 | −1.59 |
| 6.90 | −1.83 | −1.57 |
| 7.00 | −1.28 | −1.01 |
| 7.10 | −0.43 | −0.27 |
| 7.20 | 0.41 | 0.35 |
| 7.30 | 1.06 | 0.80 |
| 7.40 | 1.26 | 0.91 |
| 7.50 | 0.66 | 0.40 |
| 7.60 | −0.33 | −0.40 |
| 7.70 | −0.73 | −0.69 |
| 7.80 | −0.37 | −0.32 |
| 7.90 | −0.15 | −0.06 |
| 8.00 | −0.62 | −0.41 |

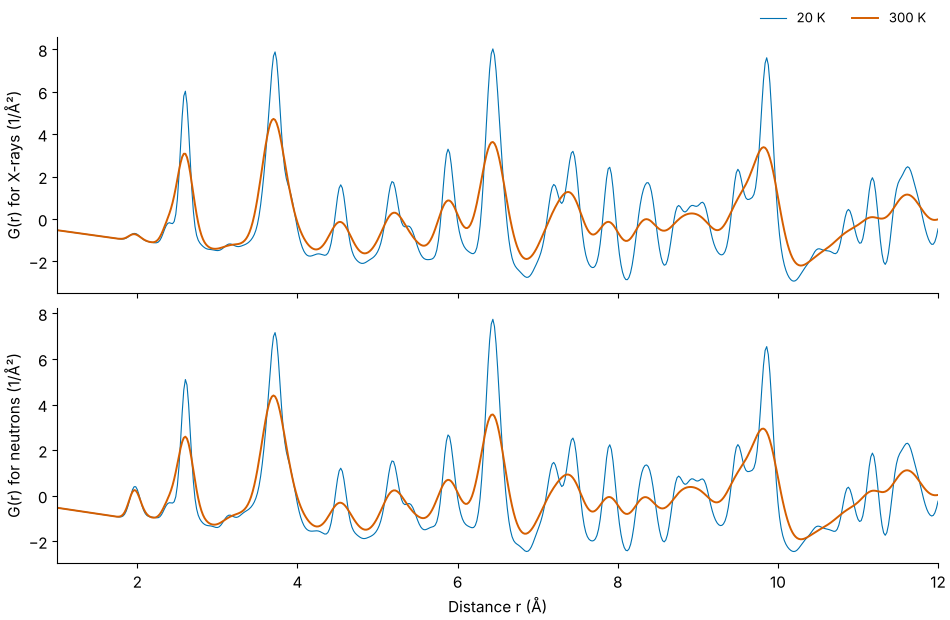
The reduced pair distribution function of ordering F1-431 at 20 and 300 K, weighted for X-rays and for neutrons. The peaks' widths come from harmonic vibration alone, with no instrument's blur.

#### Kinetic energies and isotopes

An atom's kinetic energy K is half of its share of every mode's energy, and its mean force constant is its mass times its mean square angular frequency. K exceeds the classical 3kT/2 by an amount that, when hot, goes as the force constant over the mass, so among one element's sites the stiffest draws the heavy isotopes most. Modes too soft to count elsewhere are given their classical energy here. For a nominal isotope one unit heavier than the element's mean mass m, whether or not it has one, ln β = (K/kT − 3/2)/(m + 1), to first order in the mass. For the first site below at 300 K that is (52.100/25.852 − 1.5)/(16.00 + 1) = 30.31×10⁻³. Between two phases at equilibrium the difference of their 1000 ln β is the vibrational part of the fractionation, per thousand. In the heaviest elements the nucleus's size matters more.

| Element | Atoms | Nearest neighbour (Å) | K at 20 K (meV) | K at 300 K | K at 600 K | Force constant (N/m) | 1000 ln β at 300 K | At 600 K |
| --- | --- | --- | --- | --- | --- | --- | --- | --- |
| O | 1 | 1.959 | 39.228 | 52.100 | 84.642 | 184 | 30.31 | 8.06 |
| O | 1 | 1.964 | 41.305 | 53.155 | 85.207 | 199 | 32.72 | 8.71 |
| O | 1 | 1.916 | 40.846 | 53.249 | 85.305 | 202 | 32.93 | 8.82 |
| Fe | 1 | 1.964 | 16.213 | 41.579 | 78.996 | 129 | 1.91 | 0.49 |
| Fe | 1 | 2.607 | 14.209 | 40.723 | 78.538 | 87 | 1.32 | 0.33 |
| Fe | 1 | 2.609 | 14.238 | 40.736 | 78.545 | 88 | 1.33 | 0.34 |
| Fe | 1 | 2.610 | 14.241 | 40.737 | 78.545 | 88 | 1.33 | 0.34 |
| Fe | 1 | 1.959 | 16.697 | 41.718 | 79.065 | 135 | 2.00 | 0.51 |
| Co | 1 | 2.583 | 13.884 | 40.627 | 78.490 | 88 | 1.19 | 0.30 |
| Co | 1 | 2.584 | 13.776 | 40.599 | 78.475 | 86 | 1.17 | 0.30 |
| Co | 1 | 2.582 | 13.872 | 40.624 | 78.488 | 87 | 1.19 | 0.30 |
| Co | 1 | 2.584 | 13.773 | 40.597 | 78.474 | 86 | 1.17 | 0.30 |
| Co | 1 | 2.584 | 13.874 | 40.624 | 78.488 | 87 | 1.19 | 0.30 |
| Zn | 1 | 2.592 | 10.741 | 39.930 | 78.136 | 60 | 0.67 | 0.17 |
| Zn | 1 | 1.928 | 16.121 | 41.734 | 79.078 | 160 | 1.72 | 0.44 |
| Zn | 1 | 1.916 | 15.151 | 41.394 | 78.901 | 141 | 1.52 | 0.39 |
| Zn | 1 | 1.979 | 15.880 | 41.514 | 78.957 | 146 | 1.59 | 0.41 |
| Zn | 1 | 1.964 | 15.661 | 41.464 | 78.933 | 144 | 1.57 | 0.40 |
| Br | 1 | 2.598 | 10.938 | 39.924 | 78.133 | 73 | 0.55 | 0.14 |
| Br | 1 | 2.583 | 11.239 | 39.981 | 78.161 | 77 | 0.58 | 0.14 |
| Br | 1 | 2.585 | 11.262 | 39.983 | 78.162 | 77 | 0.58 | 0.14 |
| Br | 1 | 2.597 | 11.072 | 39.954 | 78.148 | 75 | 0.56 | 0.14 |
| Br | 1 | 2.584 | 11.208 | 39.979 | 78.160 | 77 | 0.57 | 0.14 |
| Br | 1 | 2.590 | 11.156 | 39.963 | 78.152 | 76 | 0.57 | 0.14 |
| Br | 1 | 2.468 | 10.748 | 39.930 | 78.137 | 74 | 0.55 | 0.14 |
| Br | 1 | 2.425 | 11.033 | 39.998 | 78.171 | 78 | 0.58 | 0.15 |
| Br | 1 | 2.610 | 10.930 | 39.925 | 78.133 | 73 | 0.55 | 0.14 |
| Br | 1 | 2.584 | 11.229 | 39.977 | 78.159 | 77 | 0.57 | 0.14 |
| Br | 1 | 2.586 | 11.269 | 39.985 | 78.163 | 77 | 0.58 | 0.15 |
| Br | 1 | 2.592 | 11.090 | 39.959 | 78.151 | 75 | 0.56 | 0.14 |
| Br | 1 | 2.586 | 11.206 | 39.978 | 78.160 | 77 | 0.57 | 0.14 |
| Br | 1 | 2.592 | 11.153 | 39.963 | 78.152 | 76 | 0.57 | 0.14 |
| Br | 1 | 2.335 | 10.357 | 40.017 | 78.184 | 80 | 0.59 | 0.15 |
| Br | 1 | 2.386 | 11.516 | 40.242 | 78.297 | 94 | 0.70 | 0.18 |
| Br | 1 | 2.608 | 10.939 | 39.926 | 78.134 | 73 | 0.55 | 0.14 |
| Br | 1 | 2.582 | 11.170 | 39.967 | 78.154 | 76 | 0.57 | 0.14 |
| Br | 1 | 2.588 | 11.223 | 39.974 | 78.158 | 76 | 0.57 | 0.14 |
| Br | 1 | 2.598 | 11.076 | 39.956 | 78.149 | 75 | 0.56 | 0.14 |
| Br | 1 | 2.584 | 11.210 | 39.979 | 78.161 | 77 | 0.57 | 0.14 |
| Br | 1 | 2.590 | 11.155 | 39.963 | 78.152 | 76 | 0.57 | 0.14 |
| Br | 1 | 2.393 | 10.784 | 40.153 | 78.253 | 89 | 0.66 | 0.17 |
| Br | 1 | 2.361 | 10.850 | 40.074 | 78.212 | 83 | 0.62 | 0.16 |

### Ordering F1-1

The phonons are the learned potential's, from a supercell of 1680 atoms and a mesh of 12×12×2 wave vectors. Distances are those of its static structure, with no thermal expansion.

#### Near contacts

Each row is a set of contacts that symmetry makes equal, in the first shell of its two elements. Two elements are listed if their shortest distance is within 1.25 times the larger of their nearest-neighbour distances. A shell ends at the widest gap in their distances that begins within 1.35 times the shortest. σ² is in Å². The last column is the share of the two atoms' separate motion at 300 K that their moving together removes.

| Pair | Length (Å) | In the primitive cell | σ² at 20 K | σ² at 100 K | σ² at 200 K | σ² at 300 K | σ² at 450 K | σ² at 600 K | Correlation |
| --- | --- | --- | --- | --- | --- | --- | --- | --- | --- |
| Fe–O | 1.965 | 1 | 0.0028 | 0.0029 | 0.0033 | 0.0039 | 0.0051 | 0.0064 | 80% |
| Fe–O | 1.992 | 1 | 0.0030 | 0.0031 | 0.0036 | 0.0044 | 0.0057 | 0.0073 | 79% |
| Zn–O | 1.919 | 1 | 0.0025 | 0.0026 | 0.0029 | 0.0034 | 0.0044 | 0.0055 | 89% |
| Zn–O | 1.942 | 1 | 0.0027 | 0.0028 | 0.0032 | 0.0038 | 0.0049 | 0.0061 | 82% |
| Zn–O | 1.958 | 1 | 0.0029 | 0.0030 | 0.0033 | 0.0040 | 0.0052 | 0.0066 | 83% |
| Zn–O | 1.968 | 1 | 0.0030 | 0.0031 | 0.0036 | 0.0044 | 0.0058 | 0.0073 | 82% |
| Zn–O | 1.979 | 1 | 0.0030 | 0.0031 | 0.0036 | 0.0044 | 0.0058 | 0.0074 | 83% |
| Zn–O | 2.008 | 1 | 0.0033 | 0.0035 | 0.0043 | 0.0055 | 0.0074 | 0.0095 | 81% |
| Zn–O | 2.024 | 1 | 0.0034 | 0.0039 | 0.0050 | 0.0065 | 0.0089 | 0.0115 | 77% |
| Zn–O | 2.058 | 1 | 0.0036 | 0.0040 | 0.0050 | 0.0064 | 0.0089 | 0.0114 | 73% |
| Zn–O | 2.100 | 1 | 0.0041 | 0.0047 | 0.0063 | 0.0084 | 0.0117 | 0.0153 | 68% |
| Zn–O | 2.130 | 1 | 0.0051 | 0.0075 | 0.0117 | 0.0165 | 0.0239 | 0.0315 | 66% |
| Fe–Br | 2.602 | 1 | 0.0031 | 0.0039 | 0.0061 | 0.0087 | 0.0127 | 0.0168 | 76% |
| Fe–Br | 2.605 | 1 | 0.0031 | 0.0040 | 0.0064 | 0.0091 | 0.0133 | 0.0176 | 71% |
| Fe–Br | 2.606 | 1 | 0.0031 | 0.0040 | 0.0064 | 0.0091 | 0.0133 | 0.0176 | 70% |
| Fe–Br | 2.606 | 1 | 0.0031 | 0.0040 | 0.0064 | 0.0092 | 0.0134 | 0.0177 | 70% |
| Fe–Br | 2.608 | 1 | 0.0032 | 0.0041 | 0.0065 | 0.0093 | 0.0136 | 0.0180 | 70% |
| Fe–Br | 2.611 | 1 | 0.0032 | 0.0041 | 0.0066 | 0.0093 | 0.0137 | 0.0181 | 69% |
| Fe–Br | 2.611 | 1 | 0.0032 | 0.0041 | 0.0066 | 0.0093 | 0.0137 | 0.0181 | 69% |
| Fe–Br | 2.611 | 1 | 0.0032 | 0.0041 | 0.0066 | 0.0094 | 0.0137 | 0.0181 | 69% |
| Fe–Br | 2.612 | 1 | 0.0032 | 0.0041 | 0.0066 | 0.0094 | 0.0137 | 0.0181 | 70% |
| Fe–Br | 2.612 | 1 | 0.0032 | 0.0041 | 0.0066 | 0.0094 | 0.0138 | 0.0182 | 69% |
| Fe–Br | 2.612 | 1 | 0.0032 | 0.0041 | 0.0066 | 0.0094 | 0.0138 | 0.0182 | 69% |
| Fe–Br | 2.612 | 1 | 0.0032 | 0.0041 | 0.0066 | 0.0094 | 0.0137 | 0.0182 | 69% |
| Fe–Br | 2.612 | 1 | 0.0032 | 0.0041 | 0.0066 | 0.0094 | 0.0137 | 0.0181 | 70% |
| Fe–Br | 2.612 | 1 | 0.0032 | 0.0041 | 0.0066 | 0.0094 | 0.0137 | 0.0182 | 70% |
| Fe–Br | 2.612 | 1 | 0.0032 | 0.0041 | 0.0066 | 0.0094 | 0.0137 | 0.0181 | 69% |
| Fe–Br | 2.613 | 1 | 0.0032 | 0.0041 | 0.0066 | 0.0094 | 0.0137 | 0.0182 | 70% |
| Fe–Br | 2.613 | 1 | 0.0032 | 0.0041 | 0.0066 | 0.0094 | 0.0138 | 0.0183 | 70% |
| Fe–Br | 2.613 | 1 | 0.0032 | 0.0041 | 0.0066 | 0.0094 | 0.0138 | 0.0182 | 70% |
| Fe–Br | 2.613 | 1 | 0.0032 | 0.0041 | 0.0066 | 0.0094 | 0.0138 | 0.0183 | 70% |
| Fe–Br | 2.613 | 1 | 0.0032 | 0.0041 | 0.0066 | 0.0094 | 0.0138 | 0.0183 | 69% |
| Fe–Br | 2.615 | 1 | 0.0032 | 0.0042 | 0.0067 | 0.0095 | 0.0140 | 0.0185 | 70% |
| Fe–Br | 2.615 | 1 | 0.0032 | 0.0042 | 0.0067 | 0.0095 | 0.0139 | 0.0184 | 70% |
| Fe–Br | 2.617 | 1 | 0.0032 | 0.0042 | 0.0068 | 0.0097 | 0.0143 | 0.0189 | 70% |
| Fe–Br | 2.617 | 1 | 0.0032 | 0.0042 | 0.0068 | 0.0097 | 0.0142 | 0.0188 | 70% |
| Fe–Br | 2.618 | 1 | 0.0032 | 0.0042 | 0.0068 | 0.0097 | 0.0142 | 0.0188 | 70% |
| Fe–Br | 2.682 | 1 | 0.0035 | 0.0049 | 0.0081 | 0.0116 | 0.0171 | 0.0226 | 60% |
| Fe–Br | 2.835 | 1 | 0.0048 | 0.0083 | 0.0149 | 0.0219 | 0.0325 | 0.0432 | 43% |
| Co–Br | 2.583 | 1 | 0.0031 | 0.0040 | 0.0063 | 0.0090 | 0.0132 | 0.0174 | 69% |
| Co–Br | 2.583 | 1 | 0.0031 | 0.0040 | 0.0063 | 0.0090 | 0.0132 | 0.0174 | 68% |
| Co–Br | 2.583 | 1 | 0.0031 | 0.0040 | 0.0063 | 0.0090 | 0.0132 | 0.0175 | 69% |
| Co–Br | 2.584 | 1 | 0.0031 | 0.0041 | 0.0066 | 0.0094 | 0.0138 | 0.0182 | 70% |
| Co–Br | 2.584 | 1 | 0.0031 | 0.0040 | 0.0063 | 0.0090 | 0.0132 | 0.0175 | 68% |
| Co–Br | 2.584 | 1 | 0.0031 | 0.0040 | 0.0063 | 0.0090 | 0.0132 | 0.0175 | 69% |
| Co–Br | 2.585 | 1 | 0.0031 | 0.0040 | 0.0064 | 0.0091 | 0.0134 | 0.0177 | 69% |
| Co–Br | 2.586 | 1 | 0.0031 | 0.0040 | 0.0064 | 0.0092 | 0.0134 | 0.0178 | 68% |
| Co–Br | 2.586 | 1 | 0.0031 | 0.0040 | 0.0064 | 0.0091 | 0.0133 | 0.0176 | 69% |
| Co–Br | 2.586 | 1 | 0.0031 | 0.0041 | 0.0066 | 0.0094 | 0.0138 | 0.0182 | 70% |
| Co–Br | 2.586 | 1 | 0.0031 | 0.0040 | 0.0064 | 0.0092 | 0.0134 | 0.0178 | 69% |
| Co–Br | 2.587 | 1 | 0.0031 | 0.0040 | 0.0065 | 0.0093 | 0.0136 | 0.0179 | 69% |
| Co–Br | 2.587 | 1 | 0.0031 | 0.0040 | 0.0065 | 0.0093 | 0.0136 | 0.0179 | 68% |
| Co–Br | 2.588 | 1 | 0.0031 | 0.0040 | 0.0065 | 0.0093 | 0.0136 | 0.0180 | 68% |
| Co–Br | 2.588 | 1 | 0.0032 | 0.0041 | 0.0067 | 0.0095 | 0.0139 | 0.0184 | 69% |
| Co–Br | 2.588 | 1 | 0.0032 | 0.0041 | 0.0067 | 0.0095 | 0.0140 | 0.0184 | 68% |
| Co–Br | 2.588 | 1 | 0.0032 | 0.0041 | 0.0066 | 0.0095 | 0.0139 | 0.0184 | 69% |
| Co–Br | 2.589 | 1 | 0.0031 | 0.0041 | 0.0065 | 0.0093 | 0.0137 | 0.0181 | 68% |
| Co–Br | 2.589 | 1 | 0.0032 | 0.0041 | 0.0067 | 0.0096 | 0.0140 | 0.0185 | 68% |
| Co–Br | 2.589 | 1 | 0.0032 | 0.0041 | 0.0067 | 0.0096 | 0.0140 | 0.0185 | 69% |
| Co–Br | 2.589 | 1 | 0.0032 | 0.0041 | 0.0067 | 0.0096 | 0.0140 | 0.0186 | 69% |
| Co–Br | 2.590 | 1 | 0.0031 | 0.0041 | 0.0065 | 0.0093 | 0.0136 | 0.0180 | 68% |
| Co–Br | 2.590 | 1 | 0.0032 | 0.0042 | 0.0067 | 0.0096 | 0.0141 | 0.0186 | 68% |
| Co–Br | 2.590 | 1 | 0.0031 | 0.0041 | 0.0065 | 0.0093 | 0.0137 | 0.0181 | 69% |
| Co–Br | 2.591 | 1 | 0.0032 | 0.0042 | 0.0069 | 0.0098 | 0.0144 | 0.0190 | 69% |
| Co–Br | 2.591 | 1 | 0.0032 | 0.0042 | 0.0068 | 0.0097 | 0.0142 | 0.0188 | 69% |
| Co–Br | 2.593 | 1 | 0.0032 | 0.0042 | 0.0068 | 0.0098 | 0.0143 | 0.0189 | 68% |
| Co–Br | 2.596 | 1 | 0.0032 | 0.0042 | 0.0068 | 0.0097 | 0.0142 | 0.0188 | 68% |
| Co–Br | 2.598 | 1 | 0.0032 | 0.0042 | 0.0068 | 0.0098 | 0.0143 | 0.0190 | 68% |
| Co–Br | 2.598 | 1 | 0.0032 | 0.0042 | 0.0069 | 0.0098 | 0.0144 | 0.0190 | 68% |
| Zn–Br | 2.311 | 1 | 0.0018 | 0.0019 | 0.0026 | 0.0035 | 0.0049 | 0.0065 | 89% |
| Zn–Br | 2.357 | 1 | 0.0019 | 0.0021 | 0.0029 | 0.0039 | 0.0055 | 0.0072 | 86% |
| Zn–Br | 2.384 | 1 | 0.0020 | 0.0023 | 0.0031 | 0.0043 | 0.0061 | 0.0080 | 85% |
| Zn–Br | 2.399 | 1 | 0.0021 | 0.0024 | 0.0034 | 0.0047 | 0.0068 | 0.0089 | 88% |
| Zn–Br | 2.399 | 1 | 0.0021 | 0.0024 | 0.0034 | 0.0047 | 0.0067 | 0.0088 | 87% |
| Zn–Br | 2.400 | 1 | 0.0022 | 0.0024 | 0.0034 | 0.0047 | 0.0068 | 0.0089 | 85% |
| Zn–Br | 2.430 | 1 | 0.0023 | 0.0026 | 0.0038 | 0.0052 | 0.0076 | 0.0099 | 77% |
| Zn–Br | 2.454 | 1 | 0.0024 | 0.0028 | 0.0042 | 0.0059 | 0.0085 | 0.0112 | 76% |
| Zn–Br | 2.473 | 1 | 0.0026 | 0.0033 | 0.0051 | 0.0073 | 0.0106 | 0.0140 | 70% |
| Zn–Br | 2.579 | 1 | 0.0034 | 0.0048 | 0.0080 | 0.0115 | 0.0170 | 0.0225 | 69% |

Where a shell is narrow, a measurement sees its thermal σ² and the static variance of its lengths added together. By kind, and split at any gap of over 0.2 Å, these are:

| Pair | Contacts in the primitive cell | Mean length (Å) | Static variance (Å²) | Thermal σ² at 20 K (Å²) | At 300 K | Range of lengths (Å) | Range of σ² at 300 K |
| --- | --- | --- | --- | --- | --- | --- | --- |
| Fe–O | 2 | 1.978 | 0.0002 | 0.0029 | 0.0041 | 1.965 to 1.992 | 0.0039 to 0.0044 |
| Zn–O | 10 | 2.009 | 0.0043 | 0.0034 | 0.0063 | 1.919 to 2.130 | 0.0034 to 0.0165 |
| Fe–Br | 27 | 2.623 | 0.0019 | 0.0032 | 0.0099 | 2.602 to 2.835 | 0.0087 to 0.0219 |
| Co–Br | 30 | 2.588 | 0.0000 | 0.0031 | 0.0094 | 2.583 to 2.598 | 0.0090 to 0.0098 |
| Zn–Br | 10 | 2.419 | 0.0048 | 0.0023 | 0.0056 | 2.311 to 2.579 | 0.0035 to 0.0115 |

#### Pair distribution

Every pair within 13.5 Å adds a Gaussian of variance σ² at its distance. With ρᵢⱼ(r) the pairs of two elements per Å and per atom, each counted from both of its atoms, ρ the atoms per Å³ and w an element's weight, G(r) = Σ wᵢ·wⱼ·ρᵢⱼ(r)/(⟨w⟩²·r) − 4πr·ρ. Here ρ = 1/23.691. For X-rays w is taken as the atomic number, and for neutrons it is the natural element's scattering length in pymatgen's table. At 300 K, in 1/Å²:

| r (Å) | X-rays | neutrons |
| --- | --- | --- |
| 1.20 | −0.64 | −0.64 |
| 1.30 | −0.69 | −0.69 |
| 1.40 | −0.74 | −0.74 |
| 1.50 | −0.80 | −0.80 |
| 1.60 | −0.85 | −0.85 |
| 1.70 | −0.90 | −0.90 |
| 1.80 | −0.94 | −0.89 |
| 1.90 | −0.80 | −0.25 |
| 2.00 | −0.75 | 0.09 |
| 2.10 | −0.98 | −0.68 |
| 2.20 | −1.08 | −1.01 |
| 2.30 | −0.65 | −0.72 |
| 2.40 | 0.29 | 0.01 |
| 2.50 | 1.77 | 1.35 |
| 2.60 | 2.97 | 2.72 |
| 2.70 | 1.10 | 1.17 |
| 2.80 | −0.80 | −0.70 |
| 2.90 | −1.32 | −1.24 |
| 3.00 | −1.37 | −1.29 |
| 3.10 | −1.26 | −1.11 |
| 3.20 | −1.13 | −0.90 |
| 3.30 | −1.08 | −0.79 |
| 3.40 | −0.64 | −0.36 |
| 3.50 | 0.94 | 1.09 |
| 3.60 | 3.44 | 3.33 |
| 3.70 | 4.72 | 4.47 |
| 3.80 | 3.56 | 3.41 |
| 3.90 | 1.41 | 1.37 |
| 4.00 | −0.15 | −0.14 |
| 4.10 | −1.00 | −0.93 |
| 4.20 | −1.39 | −1.30 |
| 4.30 | −1.31 | −1.25 |
| 4.40 | −0.76 | −0.77 |
| 4.50 | −0.20 | −0.31 |
| 4.60 | −0.37 | −0.46 |
| 4.70 | −1.10 | −1.06 |
| 4.80 | −1.59 | −1.50 |
| 4.90 | −1.52 | −1.48 |
| 5.00 | −1.02 | −1.04 |
| 5.10 | −0.24 | −0.31 |
| 5.20 | 0.28 | 0.20 |
| 5.30 | 0.07 | 0.00 |
| 5.40 | −0.51 | −0.52 |
| 5.50 | −1.03 | −0.94 |
| 5.60 | −1.23 | −1.06 |
| 5.70 | −0.71 | −0.56 |
| 5.80 | 0.36 | 0.40 |
| 5.90 | 0.81 | 0.78 |
| 6.00 | 0.15 | 0.18 |
| 6.10 | −0.44 | −0.39 |
| 6.20 | 0.14 | 0.13 |
| 6.30 | 1.91 | 1.83 |
| 6.40 | 3.49 | 3.42 |
| 6.50 | 3.17 | 3.14 |
| 6.60 | 1.20 | 1.17 |
| 6.70 | −0.74 | −0.72 |
| 6.80 | −1.72 | −1.65 |
| 6.90 | −1.79 | −1.71 |
| 7.00 | −1.25 | −1.21 |
| 7.10 | −0.41 | −0.49 |
| 7.20 | 0.43 | 0.21 |
| 7.30 | 1.08 | 0.78 |
| 7.40 | 1.26 | 1.00 |
| 7.50 | 0.65 | 0.52 |
| 7.60 | −0.35 | −0.33 |
| 7.70 | −0.76 | −0.68 |
| 7.80 | −0.42 | −0.35 |
| 7.90 | −0.22 | −0.11 |
| 8.00 | −0.69 | −0.47 |

#### Kinetic energies and isotopes

An atom's kinetic energy K is half of its share of every mode's energy, and its mean force constant is its mass times its mean square angular frequency. K exceeds the classical 3kT/2 by an amount that, when hot, goes as the force constant over the mass, so among one element's sites the stiffest draws the heavy isotopes most. Modes too soft to count elsewhere are given their classical energy here. For a nominal isotope one unit heavier than the element's mean mass m, whether or not it has one, ln β = (K/kT − 3/2)/(m + 1), to first order in the mass. For the first site below at 300 K that is (52.481/25.852 − 1.5)/(16.00 + 1) = 31.18×10⁻³. Between two phases at equilibrium the difference of their 1000 ln β is the vibrational part of the fractionation, per thousand. In the heaviest elements the nucleus's size matters more.

| Element | Atoms | Nearest neighbour (Å) | K at 20 K (meV) | K at 300 K | K at 600 K | Force constant (N/m) | 1000 ln β at 300 K | At 600 K |
| --- | --- | --- | --- | --- | --- | --- | --- | --- |
| O | 1 | 1.965 | 40.059 | 52.481 | 84.844 | 189 | 31.18 | 8.29 |
| O | 1 | 1.958 | 41.200 | 53.121 | 85.192 | 198 | 32.64 | 8.69 |
| O | 1 | 1.919 | 41.170 | 53.317 | 85.330 | 202 | 33.08 | 8.85 |
| Fe | 1 | 2.606 | 14.089 | 40.693 | 78.523 | 86 | 1.30 | 0.33 |
| Fe | 1 | 2.611 | 14.081 | 40.690 | 78.521 | 86 | 1.30 | 0.33 |
| Fe | 1 | 2.605 | 14.080 | 40.691 | 78.522 | 86 | 1.30 | 0.33 |
| Fe | 1 | 1.965 | 16.223 | 41.617 | 79.017 | 131 | 1.93 | 0.50 |
| Fe | 1 | 2.611 | 14.078 | 40.689 | 78.521 | 86 | 1.30 | 0.33 |
| Co | 1 | 2.583 | 13.878 | 40.624 | 78.488 | 87 | 1.19 | 0.30 |
| Co | 1 | 2.583 | 13.863 | 40.621 | 78.486 | 87 | 1.19 | 0.30 |
| Co | 1 | 2.588 | 13.701 | 40.580 | 78.465 | 85 | 1.16 | 0.29 |
| Co | 1 | 2.584 | 13.678 | 40.575 | 78.463 | 85 | 1.16 | 0.29 |
| Co | 1 | 2.584 | 13.873 | 40.623 | 78.487 | 87 | 1.19 | 0.30 |
| Zn | 1 | 1.942 | 16.474 | 41.804 | 79.112 | 163 | 1.76 | 0.45 |
| Zn | 1 | 1.919 | 15.205 | 41.412 | 78.910 | 142 | 1.53 | 0.39 |
| Zn | 1 | 1.968 | 14.436 | 41.135 | 78.761 | 126 | 1.37 | 0.35 |
| Zn | 1 | 1.979 | 15.952 | 41.540 | 78.971 | 148 | 1.61 | 0.41 |
| Zn | 1 | 1.958 | 15.654 | 41.473 | 78.937 | 144 | 1.57 | 0.40 |
| Br | 1 | 2.583 | 11.197 | 39.970 | 78.156 | 76 | 0.57 | 0.14 |
| Br | 1 | 2.591 | 11.141 | 39.971 | 78.156 | 76 | 0.57 | 0.14 |
| Br | 1 | 2.593 | 11.089 | 39.955 | 78.148 | 75 | 0.56 | 0.14 |
| Br | 1 | 2.587 | 11.286 | 39.989 | 78.165 | 77 | 0.58 | 0.15 |
| Br | 1 | 2.589 | 11.093 | 39.957 | 78.149 | 75 | 0.56 | 0.14 |
| Br | 1 | 2.588 | 11.138 | 39.966 | 78.154 | 76 | 0.57 | 0.14 |
| Br | 1 | 2.454 | 11.025 | 40.003 | 78.174 | 79 | 0.59 | 0.15 |
| Br | 1 | 2.430 | 10.972 | 39.985 | 78.164 | 77 | 0.58 | 0.15 |
| Br | 1 | 2.584 | 11.203 | 39.971 | 78.156 | 76 | 0.57 | 0.14 |
| Br | 1 | 2.586 | 11.107 | 39.962 | 78.152 | 76 | 0.57 | 0.14 |
| Br | 1 | 2.589 | 11.113 | 39.960 | 78.151 | 76 | 0.57 | 0.14 |
| Br | 1 | 2.583 | 11.315 | 39.996 | 78.169 | 78 | 0.58 | 0.15 |
| Br | 1 | 2.590 | 11.090 | 39.956 | 78.149 | 75 | 0.56 | 0.14 |
| Br | 1 | 2.588 | 11.139 | 39.966 | 78.154 | 76 | 0.57 | 0.14 |
| Br | 1 | 2.311 | 9.502 | 39.933 | 78.143 | 75 | 0.55 | 0.14 |
| Br | 1 | 2.384 | 11.575 | 40.261 | 78.307 | 95 | 0.71 | 0.18 |
| Br | 1 | 2.583 | 11.207 | 39.972 | 78.157 | 76 | 0.57 | 0.14 |
| Br | 1 | 2.584 | 11.052 | 39.952 | 78.147 | 75 | 0.56 | 0.14 |
| Br | 1 | 2.591 | 11.078 | 39.952 | 78.147 | 75 | 0.56 | 0.14 |
| Br | 1 | 2.585 | 11.299 | 39.992 | 78.167 | 78 | 0.58 | 0.15 |
| Br | 1 | 2.589 | 11.093 | 39.957 | 78.149 | 75 | 0.56 | 0.14 |
| Br | 1 | 2.588 | 11.137 | 39.966 | 78.154 | 76 | 0.57 | 0.14 |
| Br | 1 | 2.399 | 11.049 | 40.216 | 78.285 | 93 | 0.69 | 0.17 |
| Br | 1 | 2.357 | 10.855 | 40.085 | 78.217 | 84 | 0.62 | 0.16 |

### Limits

As a test, six supercells were drawn from the harmonic phonons' own distribution of displacements, with zero-point motion. This is the rms force that the harmonic constants miss in them, as a share of the whole, at the first of 100, 300 and 600 K where it passes 40%. The test's supercell is smaller than the phonons', and has harmonic constants of its own. A large share need not shift an element's mean frequency much.

| T (K) | All atoms of ordering F1-431 | O | Fe | Co | Zn | Br |
| --- | --- | --- | --- | --- | --- | --- |
| 600 | 44% | 36% | 44% | 47% | 49% | 43% |

| T (K) | All atoms of ordering F1-1 | O | Fe | Co | Zn | Br |
| --- | --- | --- | --- | --- | --- | --- |
| 300 | 40% | 36% | 32% | 37% | 51% | 38% |
| 600 | 48% | 39% | 43% | 45% | 57% | 48% |

The motion is harmonic, so the peaks are symmetric. These values have no error bar of their own. The potential has no spins, so magnetic order, its heat capacity and its coupling to the lattice are left out. In ordering F1-431 44% of the rms force at 600 K isn't harmonic, so its values at that temperature and above are rough. In ordering F1-1 48% of the rms force at 600 K isn't harmonic, so its values at that temperature and above are rough. For Zn in ordering F1-1 51% of the rms force isn't harmonic at 300 K, so that element's motion is rough from there. No separate long-range electric term is added to the phonons, so the splitting of longitudinal from transverse optical modes is missing at Γ and rough near it.

## Optical properties of Zn5Fe5Co5Br24O3 in polymorph F1

Values are weighted means over 2 orderings of this polymorph, ordering F1-431 (P1) (66%) and ordering F1-1 (P1) (30%), which together stand for 96% of its weight at 300 K. Each one's share includes the orderings that it stands for, which have no DFT of their own. Their spin orders differ, so the means and the spread mix the effect of that with the effect of the atoms' order.

### Ordering F1-431 (P1)

#### Set-up

The cell has 42 atoms, and these vectors in Å, which fix the axes x, y and z and all fractional coordinates: a₁ = (6.4406, 0.0000, 0.0000); a₂ = (3.2106, 5.5925, 0.0000); a₃ = (1.2305, 1.3126, 27.5542). The ground state is that of r²SCAN+rVV10 in VASP, at 600 eV on a 3×3×1 mesh, with 411 valence electrons. A Hubbard U − J of 2.1 eV on the d shell of Fe and 2.3 eV on the d shell of Co is added, as calculated in VASP for this composition, chosen within the range tried to match HSE06's moment, and the structure is kept as it was relaxed, without a U and with the relaxation's own spins. The spins are parallel, as in the relaxation, which need not be the lowest order.

```
       N       E                     dE             d eps       ncg     rms          rms(c)
DAV:   1     0.101443236265E+05    0.10144E+05   -0.15914E+05  6870   0.300E+03
DAV:   2     0.269315020555E+04   -0.74512E+04   -0.69203E+04  6960   0.117E+03
DAV:   3     0.167557346658E+03   -0.25256E+04   -0.23548E+04  9900   0.791E+02
DAV:   4    -0.490631657112E+03   -0.65819E+03   -0.59269E+03 10635   0.503E+02
DAV:   5    -0.630260195664E+03   -0.13963E+03   -0.13242E+03 10560   0.320E+02
DAV:   6    -0.665304224928E+03   -0.35044E+02   -0.34064E+02 10800   0.136E+02    0.577E+01
DAV:   7    -0.542607695259E+03    0.12270E+03   -0.39087E+02 10500   0.244E+02    0.382E+01
DAV:   8    -0.539654644211E+03    0.29531E+01   -0.65106E+01 10650   0.157E+02    0.549E+01
DAV:   9    -0.540975450256E+03   -0.13208E+01   -0.14265E+02 10695   0.866E+01    0.353E+01
DAV:  10    -0.540858068294E+03    0.11738E+00   -0.37166E+01 10395   0.532E+01    0.295E+01
DAV:  11    -0.539076051805E+03    0.17820E+01   -0.26278E+01  9750   0.521E+01    0.363E+01
DAV:  12    -0.537903688985E+03    0.11724E+01   -0.10015E+01  9960   0.249E+01    0.200E+01
DAV:  13    -0.538542685578E+03   -0.63900E+00   -0.34362E+00  9780   0.200E+01    0.172E+01
DAV:  14    -0.539003853856E+03   -0.46117E+00   -0.10167E+00 10725   0.118E+01    0.156E+01
DAV:  15    -0.540098349339E+03   -0.10945E+01   -0.82926E-01 10755   0.103E+01    0.154E+01
DAV:  16    -0.540787569683E+03   -0.68922E+00   -0.10235E+00 10230   0.882E+00    0.151E+01
DAV:  17    -0.542167591985E+03   -0.13800E+01   -0.15175E+00 10410   0.115E+01    0.134E+01
DAV:  18    -0.543257537157E+03   -0.10899E+01   -0.95686E-01  9840   0.182E+01    0.118E+01
DAV:  19    -0.544845130647E+03   -0.15876E+01   -0.41810E+00 10500   0.363E+01    0.864E+00
DAV:  20    -0.545601820276E+03   -0.75669E+00   -0.21158E+00 10470   0.291E+01    0.587E+00
DAV:  21    -0.545901501133E+03   -0.29968E+00   -0.62532E-01 10365   0.168E+01    0.433E+00
DAV:  22    -0.545946520535E+03   -0.45019E-01   -0.44000E-01 10800   0.153E+01    0.370E+00
DAV:  23    -0.546013613260E+03   -0.67093E-01   -0.24403E-01 10785   0.123E+01    0.334E+00
DAV:  24    -0.546173290200E+03   -0.15968E+00   -0.17642E-01 10590   0.941E+00    0.291E+00
DAV:  25    -0.546249572794E+03   -0.76283E-01   -0.12770E-01 10800   0.779E+00    0.223E+00
DAV:  26    -0.546232867581E+03    0.16705E-01   -0.78894E-02 10680   0.710E+00    0.162E+00
DAV:  27    -0.546208502112E+03    0.24365E-01   -0.49466E-02 10110   0.656E+00    0.113E+00
DAV:  28    -0.546189817766E+03    0.18684E-01   -0.46274E-02 10800   0.457E+00    0.930E-01
DAV:  29    -0.546175500677E+03    0.14317E-01   -0.22955E-02 10275   0.319E+00    0.773E-01
DAV:  30    -0.546166184132E+03    0.93165E-02   -0.14698E-02 10755   0.260E+00    0.628E-01
DAV:  31    -0.546149375859E+03    0.16808E-01   -0.12263E-02 10740   0.416E+00    0.463E-01
DAV:  32    -0.546141676822E+03    0.76990E-02   -0.17023E-02 10635   0.260E+00    0.392E-01
DAV:  33    -0.546136569455E+03    0.51074E-02   -0.96038E-03 10515   0.241E+00    0.318E-01
DAV:  34    -0.546132524710E+03    0.40447E-02   -0.76067E-03 10620   0.280E+00    0.212E-01
DAV:  35    -0.546130558380E+03    0.19663E-02   -0.93688E-03 10560   0.295E+00    0.127E-01
DAV:  36    -0.546131336728E+03   -0.77835E-03   -0.11716E-02 10680   0.152E+00    0.102E-01
DAV:  37    -0.546131846322E+03   -0.50959E-03   -0.43204E-03 10440   0.417E-01    0.106E-01
DAV:  38    -0.546131884384E+03   -0.38062E-04   -0.51931E-04 10380   0.143E-01    0.110E-01
DAV:  39    -0.546131980594E+03   -0.96209E-04   -0.10930E-04  6225   0.240E-01    0.106E-01
DAV:  40    -0.546132605134E+03   -0.62454E-03   -0.11194E-03  9795   0.109E+00    0.981E-02
DAV:  41    -0.546133176087E+03   -0.57095E-03   -0.15823E-03 10080   0.713E-01    0.827E-02
DAV:  42    -0.546133582469E+03   -0.40638E-03   -0.56539E-04  8520   0.435E-01    0.827E-02
DAV:  43    -0.546133757159E+03   -0.17469E-03   -0.52319E-04 10275   0.336E-01    0.747E-02
DAV:  44    -0.546133861328E+03   -0.10417E-03   -0.12324E-04  6525   0.129E-01    0.729E-02
DAV:  45    -0.546133925685E+03   -0.64356E-04   -0.66050E-05  6135   0.883E-02    0.720E-02
DAV:  46    -0.546133975866E+03   -0.50181E-04   -0.37821E-05  5490   0.676E-02    0.704E-02
DAV:  47    -0.546134343544E+03   -0.36768E-03   -0.15659E-03  8595   0.688E-01    0.695E-02
DAV:  48    -0.546134664723E+03   -0.32118E-03   -0.12459E-03 10050   0.385E-01    0.729E-02
DAV:  49    -0.546134878166E+03   -0.21344E-03   -0.51385E-04  7890   0.351E-01    0.759E-02
DAV:  50    -0.546135124569E+03   -0.24640E-03   -0.23278E-03  9360   0.795E-01    0.827E-02
DAV:  51    -0.546135363733E+03   -0.23916E-03   -0.10859E-03  9975   0.293E-01    0.731E-02
DAV:  52    -0.546135401406E+03   -0.37673E-04   -0.12847E-04  6690   0.284E-01    0.617E-02
DAV:  53    -0.546135494527E+03   -0.93120E-04   -0.24544E-04  7725   0.216E-01    0.455E-02
DAV:  54    -0.546135547226E+03   -0.52699E-04   -0.12278E-04  6735   0.164E-01    0.424E-02
DAV:  55    -0.546135581697E+03   -0.34471E-04   -0.99381E-05  6300   0.939E-02    0.440E-02
DAV:  56    -0.546135650148E+03   -0.68451E-04   -0.12353E-04  6000   0.148E-01    0.443E-02
DAV:  57    -0.546135634541E+03    0.15607E-04   -0.10123E-04  6525   0.221E-01    0.526E-02
DAV:  58    -0.546135819223E+03   -0.18468E-03   -0.90874E-04  8355   0.408E-01    0.476E-02
DAV:  59    -0.546135969049E+03   -0.14983E-03   -0.86755E-04  9285   0.316E-01    0.470E-02
DAV:  60    -0.546135969452E+03   -0.40256E-06   -0.13664E-04  6165   0.932E-02    0.422E-02
DAV:  61    -0.546135971773E+03   -0.23213E-05   -0.37702E-05  6195   0.414E-02
   1 F= -.54613597E+03 E0= -.54613597E+03  d E =-.129622E-65  mag=    35.0002
```

Its density was then held while many empty bands were found on other meshes. ε₂ is the sum of the squared dipoles of all the vertical transitions at each energy, broadened by Gaussians of 0.1 eV, since tetrahedra need too much memory in so large a cell. This treats electrons and holes as independent, so it has no excitons, no local fields and no transitions that need a phonon. These are the optical run's main settings.

```
ENCUT = 600
NBANDS = 501
ISMEAR = 0
SIGMA = 0.1
ISPIN = 2
LDAU = True
LDAUL = -1 2 2 -1 -1
LDAUU = 0.0 2.1 2.3 0.0 0.0
METAGGA = R2SCAN
LUSE_VDW = True
BPARAM = 11.95
CPARAM = 0.0093
ICHARG = 11
LOPTICS = True
OMEGAMAX = 120
NEDOS = 12001
CSHIFT = 1e-06
```

#### Convergence

On the 2×2×1 mesh VASP's real part begins with the static tensor:

```
  frequency dependent      REAL DIELECTRIC FUNCTION (independent particle, no local field effects) density-density
     E(ev)        X           Y           Z
    0.000000    4.386484    4.428688    4.058063
```

On the 3×3×1 mesh VASP's real part begins with the static tensor:

```
  frequency dependent      REAL DIELECTRIC FUNCTION (independent particle, no local field effects) density-density
     E(ev)        X           Y           Z
    0.000000    4.287275    4.325349    4.050760
```

| Mesh | Distinct points | Bands | Complete to (eV) | Least direct gap (eV) | ε₁(0) along x | Along y | Along z | Mean |
| --- | --- | --- | --- | --- | --- | --- | --- | --- |
| 2×2×1 | 4 | 540 | 25.94 | 1.703 | 4.386 | 4.428 | 4.058 | 4.291 |
| 3×3×1 | 5 | 540 | 24.97 | 1.772 | 4.287 | 4.325 | 4.050 | 4.221 |

A run is complete up to its top band's lowest level, measured from the valence top. VASP rounds the number of bands up to suit its processors, so two meshes can have unlike numbers. The finer mesh is the one used from here on. As a check, the static limit was also summed directly from the dipoles at the mesh's points, as ε = 1 + (8π e²/V) Σ w r²/ΔE, where r² is the squared dipole as a mean over x, y and z, with e² = 14.400 eV Å, V = 992.47 Å³ and w each point's weight with its spins. That gives 4.221, against 4.221 from VASP. Up to 22 eV, where both runs are complete, this sum is 4.237 on the coarser mesh and 4.167 on the finer. The table shows how this sum and the oscillator strengths build up with the transitions' energy.

| Up to (eV) | ε₁(0) so far | Electrons' worth of strength |
| --- | --- | --- |
| 2 | 1.000 | 0.00 |
| 3 | 1.028 | 0.13 |
| 4 | 1.161 | 1.37 |
| 5 | 1.426 | 5.25 |
| 6 | 1.717 | 11.69 |
| 7 | 2.022 | 20.96 |
| 8 | 2.482 | 39.62 |
| 9 | 2.867 | 59.60 |
| 10 | 3.193 | 80.81 |
| 12 | 3.687 | 123.03 |
| 14 | 3.927 | 151.64 |
| 16 | 4.038 | 169.37 |
| 18 | 4.098 | 181.67 |
| 20 | 4.139 | 192.41 |
| 22 | 4.167 | 201.25 |
| 24 | 4.187 | 208.60 |
| 26 | 4.199 | 214.36 |
| 28 | 4.208 | 218.95 |
| 30 | 4.212 | 221.29 |
| all | 4.221 | 239.85 |

A complete set of bands would give about the cell's 411 electrons, so 171 are missing, all in transitions above 24.97 eV. One electron's strength at the energy ΔE adds (4π e² ħ²/mV)/ΔE² = 1.39 eV²/ΔE² to the static permittivity. So the permittivity here is too low, by at most 171 × 1.39/24.97² = 0.38, and by less as far as those transitions lie higher.

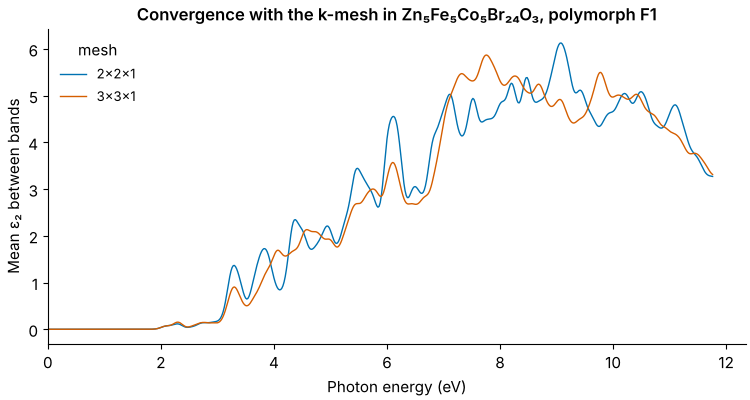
Ordering F1-431 (P1). The mean ε₂ of transitions between bands on each k-mesh, as calculated, with no shift and no further smoothing.

#### The gap

The band edges were sought on the finer mesh and in a further run at the held density, at Γ and at the points where the band edges lay without a U. These are VASP's levels in eV round the gap, where the edges and the least direct gap lie.

```
 spin component 2
 k-point     5 :      -0.3333    0.3333    0.0000
  band No.  band energies     occupation
    187       1.8408      1.00000
    188       2.0568      1.00000
    189       3.8695      0.00000
    190       3.9452      0.00000
 spin component 2
 k-point     1 :       0.3333    0.3333    0.0000
  band No.  band energies     occupation
    187       1.8923      1.00000
    188       2.0528      1.00000
    189       3.8249      0.00000
    190       3.9602      0.00000
```

So r²SCAN+rVV10+U has the valence top at (-0.333, 0.333, 0), spin 2 and the conduction bottom at (0.333, 0.333, 0), spin 2, and its gap is 3.8249 − 2.0568 = 1.768 eV. The least direct gap is 1.772 eV, at (0.333, 0.333, 0), spin 2.

A semilocal functional tends to make gaps too narrow, so the levels were calculated again in the hybrid HSE06, with no U. A gap needs fewer k-points than a spectrum does. It was run at 500 eV on a 2×2×1 mesh, with the points where the band edges lay without a U added at no weight where the mesh lacks them. r²SCAN+U was run first with the same settings and no rVV10, to give the starting orbitals and a gap to compare with.

```
 spin component 1
 k-point     1 :       0.0000    0.0000    0.0000
  band No.  band energies     occupation
    222       1.3201      1.00000
    223       1.3254      1.00000
    224       4.2693      0.00000
    225       5.3724      0.00000
 k-point     2 :       0.5000    0.0000    0.0000
  band No.  band energies     occupation
    222       1.1959      1.00000
    223       1.2555      1.00000
    224       5.3367      0.00000
    225       5.5904      0.00000
 k-point     3 :       0.0000    0.5000    0.0000
  band No.  band energies     occupation
    222       1.2351      1.00000
    223       1.3176      1.00000
    224       5.2968      0.00000
    225       5.6497      0.00000
 k-point     4 :       0.5000    0.5000    0.0000
  band No.  band energies     occupation
    222       1.2257      1.00000
    223       1.2367      1.00000
    224       5.3610      0.00000
    225       5.6784      0.00000
 k-point     5 :      -0.3333    0.3333    0.0000
  band No.  band energies     occupation
    222       1.2540      1.00000
    223       1.3072      1.00000
    224       5.3133      0.00000
    225       5.7741      0.00000
 k-point     6 :       0.0000    0.3333    0.0000
  band No.  band energies     occupation
    222       1.0952      1.00000
    223       1.2994      1.00000
    224       5.1649      0.00000
    225       5.4705      0.00000
 spin component 2
 k-point     1 :       0.0000    0.0000    0.0000
  band No.  band energies     occupation
    187       1.8681      1.00000
    188       1.9270      1.00000
    189       3.8669      0.00000
    190       3.8754      0.00000
 k-point     2 :       0.5000    0.0000    0.0000
  band No.  band energies     occupation
    187       1.8171      1.00000
    188       2.0291      1.00000
    189       3.8661      0.00000
    190       4.0120      0.00000
 k-point     3 :       0.0000    0.5000    0.0000
  band No.  band energies     occupation
    187       1.7851      1.00000
    188       1.9968      1.00000
    189       3.9309      0.00000
    190       4.0178      0.00000
 k-point     4 :       0.5000    0.5000    0.0000
  band No.  band energies     occupation
    187       1.8746      1.00000
    188       2.0599      1.00000
    189       3.8155      0.00000
    190       4.0049      0.00000
 k-point     5 :      -0.3333    0.3333    0.0000
  band No.  band energies     occupation
    187       1.8218      1.00000
    188       2.0325      1.00000
    189       3.8869      0.00000
    190       3.9690      0.00000
 k-point     6 :       0.0000    0.3333    0.0000
  band No.  band energies     occupation
    187       1.7865      1.00000
    188       1.9801      1.00000
    189       3.9168      0.00000
    190       3.9921      0.00000
```

Its gap is 3.8155 − 2.0599 = 1.756 eV, and its least direct gap among these few points 1.756 eV. The hybrid then took these settings and cycles.

```
ENCUT = 500
NBANDS = 230
ISPIN = 2
GGA = PE
LHFCALC = True
HFSCREEN = 0.20787
PRECFOCK = Fast
```

```
       N       E                     dE             d eps       ncg     rms          rms(c)
DAV:   1    -0.230099254359E+03   -0.23010E+03   -0.46090E+00 10630   0.369E+01    0.114E+00
DAV:   2    -0.230227033958E+03   -0.12778E+00   -0.12180E+00 10970   0.766E+00    0.997E-01
DAV:   3    -0.230224930332E+03    0.21036E-02   -0.91936E-02  9940   0.401E+00    0.670E-01
DAV:   4    -0.230222494530E+03    0.24358E-02   -0.31720E-02  9370   0.186E+00    0.503E-01
DAV:   5    -0.230220700275E+03    0.17943E-02   -0.93391E-03  7590   0.101E+00    0.384E-01
DAV:   6    -0.230220111366E+03    0.58891E-03   -0.56547E-03  5270   0.713E-01    0.305E-01
DAV:   7    -0.230219807608E+03    0.30376E-03   -0.18591E-03  4080   0.648E-01
   1 F= -.23021981E+03 E0= -.23021981E+03  d E =-.147657E-91  mag=    35.0000
```

These are its levels at every point that was run.

```
 spin component 1
 k-point     1 :       0.0000    0.0000    0.0000
  band No.  band energies     occupation
    222       0.8841      1.00000
    223       0.8864      1.00000
    224       4.5512      0.00000
    225       5.6296      0.00000
 k-point     2 :       0.5000    0.0000    0.0000
  band No.  band energies     occupation
    222       0.7001      1.00000
    223       0.7737      1.00000
    224       5.6466      0.00000
    225       5.9761      0.00000
 k-point     3 :       0.0000    0.5000    0.0000
  band No.  band energies     occupation
    222       0.7639      1.00000
    223       0.8064      1.00000
    224       5.6064      0.00000
    225       6.0238      0.00000
 k-point     4 :       0.5000    0.5000    0.0000
  band No.  band energies     occupation
    222       0.7159      1.00000
    223       0.7674      1.00000
    224       5.6707      0.00000
    225       6.0349      0.00000
 k-point     5 :      -0.3333    0.3333    0.0000
  band No.  band energies     occupation
    222       0.7925      1.00000
    223       0.8263      1.00000
    224       5.6292      0.00000
    225       6.1525      0.00000
 k-point     6 :       0.0000    0.3333    0.0000
  band No.  band energies     occupation
    222       0.6290      1.00000
    223       0.7882      1.00000
    224       5.5028      0.00000
    225       5.7952      0.00000
 spin component 2
 k-point     1 :       0.0000    0.0000    0.0000
  band No.  band energies     occupation
    187       1.0230      1.00000
    188       1.1111      1.00000
    189       4.2854      0.00000
    190       4.3034      0.00000
 k-point     2 :       0.5000    0.0000    0.0000
  band No.  band energies     occupation
    187       0.9809      1.00000
    188       1.2490      1.00000
    189       4.2778      0.00000
    190       4.4532      0.00000
 k-point     3 :       0.0000    0.5000    0.0000
  band No.  band energies     occupation
    187       0.9467      1.00000
    188       1.1837      1.00000
    189       4.3632      0.00000
    190       4.4596      0.00000
 k-point     4 :       0.5000    0.5000    0.0000
  band No.  band energies     occupation
    187       1.0626      1.00000
    188       1.2750      1.00000
    189       4.2170      0.00000
    190       4.4480      0.00000
 k-point     5 :      -0.3333    0.3333    0.0000
  band No.  band energies     occupation
    187       0.9918      1.00000
    188       1.2403      1.00000
    189       4.2917      0.00000
    190       4.3847      0.00000
 k-point     6 :       0.0000    0.3333    0.0000
  band No.  band energies     occupation
    187       0.9468      1.00000
    188       1.1668      1.00000
    189       4.3514      0.00000
    190       4.4311      0.00000
```

The valence top lies at (0.5, 0.5, 0) in spin 2 and the conduction bottom at (0.5, 0.5, 0) in spin 2, so the gap is 4.2170 − 1.2750 = 2.942 eV. Among these points the least direct gap is 2.942 eV, at (0.5, 0.5, 0). At the same settings the hybrid thus changes the gap by +1.186 eV. Those settings, with no rVV10, a lower cutoff and fewer points, take the gap from r²SCAN+rVV10+U's 1.768 to 1.756 eV, which no error bar here covers. Against the gap of the spectrum's own bands, HSE06's lies 2.9420 − 1.7681 = 1.1739 eV higher. Moving all their empty levels up by that puts their least direct gap at 1.772 + 1.174 = 2.95 eV.

These are the gaps within each spin, from the levels of those two runs.

| Spin | r²SCAN+U (eV) | HSE06 (eV) | Change |
| --- | --- | --- | --- |
| 1 | 2.943 | 3.665 | +0.722 |
| 2 | 1.756 | 2.942 | +1.186 |

So one shift doesn't suit every transition. The table of error bars also has the values with all of them moved by 0.722 eV, which shows what that could do to the permittivity and index, and doesn't apply to the edge.

For an error bar both were run again on a 1×1×1 mesh. First r²SCAN+U, then HSE06:

```
 spin component 2
 k-point     2 :      -0.3333    0.3333    0.0000
  band No.  band energies     occupation
    187       1.9491      1.00000
    188       2.1375      1.00000
    189       3.7419      0.00000
    190       3.8494      0.00000
```

```
 spin component 2
 k-point     2 :      -0.3333    0.3333    0.0000
  band No.  band energies     occupation
    187       1.2252      1.00000
    188       1.4454      0.00996
    189       4.1242      0.00000
    190       4.2509      0.00000
```

Filled bands are counted from the number of electrons, so the lower half of each point's levels is filled. VASP prints other occupations for some, since it smears them, and points of no weight don't set its Fermi level.

Here the gaps are 3.7419 − 2.1375 = 1.604 eV and 4.1242 − 1.4454 = 2.679 eV, so the hybrid's change is +1.074 eV. HSE06's gaps on the two meshes differ by |2.9420 − 2.6788| = 0.2632 eV.

Spin–orbit coupling was left out, since without a U no p, d or f shell of arsenic or a heavier element makes up 5% of either band edge.

#### Which transitions are allowed

A transition's oscillator strength along an axis is f = ΔE |r|² / (ħ²/2m), with r the dipole between its two states, read from VASP's file WAVEDER. It is added up over degenerate levels, for one spin. ħ²/2m is 3.810 eV Å². Here and below, physical constants are CODATA's. V1 is the highest filled band and C1 the lowest empty one. Here a transition counts as allowed if f reaches 0.05 along some axis, as forbidden if it stays under 0.001, and as weak in between. These are the lowest at the points of the further run, among those from at most the 11 highest filled bands to at most the 7 lowest empty ones, with r²SCAN+rVV10+U's own energies.

At (0.333, 0.333, 0):

| ΔE (eV) | Spin | From | To | r² along x, y, z (Å²) | f along x | f along y | f along z | Kind |
| --- | --- | --- | --- | --- | --- | --- | --- | --- |
| 1.772 | 2 | V1 (Fe d 89%) | C1 (Co d 83% and Fe d 14%) | 0.0000, 0.0000, 0.0000 | 0.0000 | 0.0000 | 0.0000 | forbidden |
| 1.907 | 2 | V1 (Fe d 89%) | C2 (Co d 94%) | 0.0000, 0.0000, 0.0000 | 0.0000 | 0.0000 | 0.0000 | forbidden |
| 1.933 | 2 | V2 (Fe d 90%) | C1 (Co d 83% and Fe d 14%) | 0.0000, 0.0041, 0.0000 | 0.0000 | 0.0021 | 0.0000 | weak |
| 1.962 | 2 | V1 (Fe d 89%) | C3 (Co d 98%) | 0.0001, 0.0001, 0.0001 | 0.0001 | 0.0000 | 0.0001 | forbidden |
| 1.966 | 2 | V1 (Fe d 89%) | C4 (Fe d 89%) | 0.0001, 0.0003, 0.0001 | 0.0000 | 0.0002 | 0.0000 | forbidden |
| 1.989 | 2 | V3 (Fe d 90%) | C1 (Co d 83% and Fe d 14%) | 0.0000, 0.0000, 0.0000 | 0.0000 | 0.0000 | 0.0000 | forbidden |
| 2.027 | 2 | V1 (Fe d 89%) | C5 (Co d 97%) | 0.0004, 0.0001, 0.0000 | 0.0002 | 0.0001 | 0.0000 | forbidden |
| 2.068 | 2 | V2 (Fe d 90%) | C2 (Co d 94%) | 0.0305, 0.0777, 0.0039 | 0.0165 | 0.0422 | 0.0021 | weak |
| 2.074 | 2 | V1 (Fe d 89%) | C6 (Co d 93%) | 0.0002, 0.0009, 0.0024 | 0.0001 | 0.0005 | 0.0013 | weak |
| 2.080 | 2 | V4 (Fe d 92%) | C1 (Co d 83% and Fe d 14%) | 0.0001, 0.0001, 0.0004 | 0.0001 | 0.0001 | 0.0002 | forbidden |
| 2.122 | 2 | V2 (Fe d 90%) | C3 (Co d 98%) | 0.0000, 0.0000, 0.0000 | 0.0000 | 0.0000 | 0.0000 | forbidden |
| 2.124 | 2 | V3 (Fe d 90%) | C2 (Co d 94%) | 0.0000, 0.0001, 0.0000 | 0.0000 | 0.0001 | 0.0000 | forbidden |

At (0, 0.333, 0):

| ΔE (eV) | Spin | From | To | r² along x, y, z (Å²) | f along x | f along y | f along z | Kind |
| --- | --- | --- | --- | --- | --- | --- | --- | --- |
| 1.895 | 2 | V1 (Fe d 90%) | C1 (Co d 93%) | 0.0000, 0.0000, 0.0000 | 0.0000 | 0.0000 | 0.0000 | forbidden |
| 1.975 | 2 | V1 (Fe d 90%) | C2 (Co d 95%) | 0.0000, 0.0000, 0.0000 | 0.0000 | 0.0000 | 0.0000 | forbidden |
| 2.016 | 2 | V1 (Fe d 90%) | C3 (Co d 98%) | 0.0001, 0.0002, 0.0000 | 0.0000 | 0.0001 | 0.0000 | forbidden |
| 2.073 | 2 | V1 (Fe d 90%) | C4 (Co d 97%) | 0.0001, 0.0002, 0.0000 | 0.0000 | 0.0001 | 0.0000 | forbidden |
| 2.093 | 2 | V2 (Fe d 91%) | C1 (Co d 93%) | 0.0000, 0.0000, 0.0000 | 0.0000 | 0.0000 | 0.0000 | forbidden |
| 2.114 | 2 | V3 (Fe d 93%) | C1 (Co d 93%) | 0.0002, 0.0299, 0.0000 | 0.0001 | 0.0166 | 0.0000 | weak |
| 2.122 | 2 | V1 (Fe d 90%) | C5 (Co d 94%) | 0.0002, 0.0002, 0.0013 | 0.0001 | 0.0001 | 0.0007 | forbidden |
| 2.165 | 2 | V1 (Fe d 90%) | C6 (Fe d 92%) | 0.0000, 0.0000, 0.0000 | 0.0000 | 0.0000 | 0.0000 | forbidden |
| 2.173 | 2 | V2 (Fe d 91%) | C2 (Co d 95%) | 0.0000, 0.0000, 0.0000 | 0.0000 | 0.0000 | 0.0000 | forbidden |
| 2.193 | 2 | V3 (Fe d 93%) | C2 (Co d 95%) | 0.0120, 0.0020, 0.0005 | 0.0069 | 0.0012 | 0.0003 | weak |
| 2.214 | 2 | V2 (Fe d 91%) | C3 (Co d 98%) | 0.0000, 0.0000, 0.0001 | 0.0000 | 0.0000 | 0.0001 | forbidden |
| 2.233 | 2 | V4 (Fe d 92%) | C1 (Co d 93%) | 0.0000, 0.0000, 0.0001 | 0.0000 | 0.0000 | 0.0001 | forbidden |

At Γ:

| ΔE (eV) | Spin | From | To | r² along x, y, z (Å²) | f along x | f along y | f along z | Kind |
| --- | --- | --- | --- | --- | --- | --- | --- | --- |
| 1.901 | 2 | V1 (Fe d 92%) | C1 (Co d 97%) | 0.0000, 0.0000, 0.0000 | 0.0000 | 0.0000 | 0.0000 | forbidden |
| 1.908 | 2 | V1 (Fe d 92%) | C2 (Co d 97%) | 0.0000, 0.0000, 0.0000 | 0.0000 | 0.0000 | 0.0000 | forbidden |
| 1.984 | 2 | V2 (Fe d 92%) | C1 (Co d 97%) | 0.0028, 0.0166, 0.0000 | 0.0015 | 0.0087 | 0.0000 | weak |
| 1.990 | 2 | V2 (Fe d 92%) | C2 (Co d 97%) | 0.0022, 0.0140, 0.0000 | 0.0011 | 0.0073 | 0.0000 | weak |
| 2.015 | 2 | V1 (Fe d 92%) | C3 (Co d 86%) | 0.0001, 0.0001, 0.0012 | 0.0001 | 0.0001 | 0.0006 | forbidden |
| 2.022 | 2 | V1 (Fe d 92%) | C4+5 (Co d 98%) | 0.0001, 0.0001, 0.0010 | 0.0001 | 0.0001 | 0.0005 | forbidden |
| 2.080 | 2 | V1 (Fe d 92%) | C6 (Fe d 45%, Co d 14%, Zn s 12% and Br p 12%) | 0.0005, 0.0017, 0.0331 | 0.0003 | 0.0009 | 0.0181 | weak |
| 2.084 | 2 | V3 (Fe d 91%) | C1 (Co d 97%) | 0.0000, 0.0003, 0.0000 | 0.0000 | 0.0001 | 0.0000 | forbidden |
| 2.090 | 2 | V3 (Fe d 91%) | C2 (Co d 97%) | 0.0000, 0.0000, 0.0000 | 0.0000 | 0.0000 | 0.0000 | forbidden |
| 2.098 | 2 | V2 (Fe d 92%) | C3 (Co d 86%) | 0.0000, 0.0000, 0.0000 | 0.0000 | 0.0000 | 0.0000 | forbidden |
| 2.105 | 2 | V2 (Fe d 92%) | C4+5 (Co d 98%) | 0.0000, 0.0000, 0.0003 | 0.0000 | 0.0000 | 0.0002 | forbidden |
| 2.108 | 2 | V4 (Fe d 93%) | C1 (Co d 97%) | 0.0001, 0.0003, 0.0000 | 0.0001 | 0.0001 | 0.0000 | forbidden |

The lowest transition, at (0.333, 0.333, 0), goes from Fe d 89% to Co d 83% and Fe d 14%. It is forbidden. None of the transitions listed is allowed.

#### The spectrum

These are rows of VASP's imaginary part, every 0.1 eV and then every 0.5, on the 3×3×1 mesh, from just under the gap, before any shift.

```
  frequency dependent IMAGINARY DIELECTRIC FUNCTION (independent particle, no local field effects) density-density
     E(ev)      X         Y         Z
    1.500000    0.000000    0.000000    0.000000
    1.600000    0.000000    0.000000    0.000000
    1.700000    0.000002    0.000020    0.000002
    1.800000    0.000115    0.000962    0.000056
    1.900000    0.003595    0.012769    0.001421
    2.000000    0.032500    0.068181    0.013103
    2.100000    0.071037    0.117721    0.028467
    2.200000    0.124600    0.120155    0.049890
    2.300000    0.202749    0.185577    0.077110
    2.400000    0.102145    0.111358    0.042069
    2.500000    0.045302    0.085620    0.024831
    2.600000    0.079775    0.156143    0.044115
    2.700000    0.139236    0.211102    0.066700
    2.800000    0.159526    0.193892    0.074371
    2.900000    0.154584    0.180146    0.077270
    3.000000    0.158592    0.177789    0.076923
    3.100000    0.309215    0.361527    0.145804
    3.200000    0.849646    0.826323    0.285518
    3.300000    1.302579    0.992315    0.392791
    3.400000    0.934713    0.697906    0.468767
    3.500000    0.511137    0.547486    0.502509
    3.600000    0.645143    0.672424    0.434011
    3.700000    0.927373    0.985095    0.471295
    3.800000    1.163267    1.306345    0.771879
    3.900000    1.311528    1.426667    1.173616
    4.000000    1.598151    1.515919    1.626969
    4.100000    1.759899    1.645479    1.604294
    4.200000    1.822907    1.547412    1.339888
    4.300000    1.813035    1.611379    1.528657
    4.400000    1.895373    1.646825    1.612928
    4.500000    2.387896    2.015662    1.560751
    4.600000    2.542951    2.246308    1.621882
    4.700000    2.455670    2.221929    1.577491
    4.800000    2.380606    2.193924    1.506264
    4.900000    2.306227    2.137829    1.381925
    5.000000    2.160048    2.133105    1.457658
    5.100000    1.894381    1.860486    1.539587
    5.200000    1.978853    1.877927    1.886724
    5.300000    2.158287    2.162473    2.496836
    5.400000    2.440857    2.681247    2.667539
    5.500000    2.588796    2.989971    2.535105
    5.600000    2.740404    3.038273    2.614945
    5.700000    3.005159    3.201948    2.712525
    5.800000    3.100692    3.137972    2.677029
    5.900000    2.885435    3.034337    2.615694
    6.000000    3.426673    3.855736    2.408070
    6.100000    3.929655    4.269963    2.533428
    6.200000    3.545506    3.632119    2.633508
    6.300000    2.800529    2.945220    2.636083
    6.400000    2.551734    2.981194    2.509195
    6.500000    2.573995    3.171543    2.269803
    6.600000    2.660848    3.232518    2.353394
    6.700000    2.783383    3.237011    2.615421
    6.800000    3.043172    3.479225    2.942917
    6.900000    3.686171    4.221908    3.222007
    7.000000    4.732440    5.146375    3.312136
    7.100000    5.425905    5.718622    3.621928
    7.200000    5.416970    5.752688    4.566787
    7.300000    5.555205    5.877482    5.023098
    7.400000    5.720743    5.792426    4.699303
    7.500000    5.510375    5.731834    4.644507
    7.600000    5.503213    6.041757    4.675077
    7.700000    6.194864    6.423761    4.768837
    7.800000    6.459533    6.267616    4.816639
    7.900000    6.098909    5.912065    4.840725
    8.000000    5.613799    5.532062    4.806646
    8.100000    5.353300    5.433413    4.860226
    8.200000    5.430609    5.578886    5.168343
    8.300000    5.277820    5.370348    5.620337
    8.400000    4.937318    5.079623    5.549456
    8.500000    4.994688    4.999139    5.234770
    8.600000    5.018428    5.096818    5.268563
    8.700000    4.948914    4.903367    5.802841
    8.800000    4.853287    4.558313    5.455643
    8.900000    4.718397    4.571941    5.003296
    9.000000    4.697018    4.762885    5.125001
    9.100000    4.595772    4.588899    5.465604
    9.200000    4.157213    4.269927    5.317261
    9.300000    3.972007    4.255205    5.026954
    9.400000    4.022388    4.299409    5.171313
    9.500000    4.214261    4.218515    5.316690
    9.600000    4.668295    4.597749    5.367781
    9.700000    5.251301    5.366746    5.324593
    9.800000    5.620420    5.451821    5.325694
    9.900000    4.949761    5.027455    5.417345
   10.000000    4.634033    4.866089    5.362523
   10.100000    4.908298    5.010333    5.096492
   10.200000    5.039770    4.939942    4.910644
   10.300000    4.880979    4.910151    5.026900
   10.400000    4.772681    4.870492    5.464274
   10.500000    4.696121    4.650549    5.358507
   10.600000    4.648906    4.559906    4.813312
   10.700000    4.704267    4.678706    4.431881
   10.800000    4.534604    4.438870    4.407442
   10.900000    4.363092    4.250357    4.380783
   11.000000    4.232071    4.317776    4.188510
   11.100000    4.131409    4.259502    4.142580
   11.200000    3.993083    4.088469    4.023181
   11.300000    3.826191    3.776235    3.861083
   11.400000    3.753045    3.672532    3.866673
   11.500000    3.652354    3.724404    3.833589
   11.600000    3.526496    3.580686    3.666567
   11.700000    3.388235    3.335537    3.483901
   12.000000    2.969027    3.117172    3.357408
   12.500000    3.127031    3.140322    3.409755
   13.000000    2.246311    2.234100    2.260003
   13.500000    1.945272    1.835286    1.929663
   14.000000    1.747592    1.712802    1.587074
   14.500000    1.436355    1.312636    1.456671
   15.000000    1.297707    1.231600    1.397238
   15.500000    1.104639    1.064369    1.166009
   16.000000    0.960437    0.905317    0.941588
   16.500000    0.816095    0.791110    0.818505
   17.000000    0.756661    0.747332    0.759915
   17.500000    0.732392    0.692261    0.771318
   18.000000    0.735811    0.687708    0.795193
   18.500000    0.675540    0.666618    0.688963
   19.000000    0.600298    0.586988    0.645746
   19.500000    0.562022    0.558314    0.550703
   20.000000    0.527842    0.513185    0.497532
   20.500000    0.468016    0.449548    0.460337
   21.000000    0.471573    0.451663    0.438035
   21.500000    0.448217    0.447604    0.437756
   22.000000    0.464970    0.472849    0.426902
   22.500000    0.360924    0.373859    0.361354
   23.000000    0.366419    0.356833    0.350603
   23.500000    0.300144    0.305046    0.328921
```

Every transition under 30 eV was moved up by the 1.174 eV that brings the gap to HSE06's, with its dipole kept, and ε₁ was found again. That takes the mean static permittivity from 4.22 to 3.80, with principal values from 3.66 to 3.88.

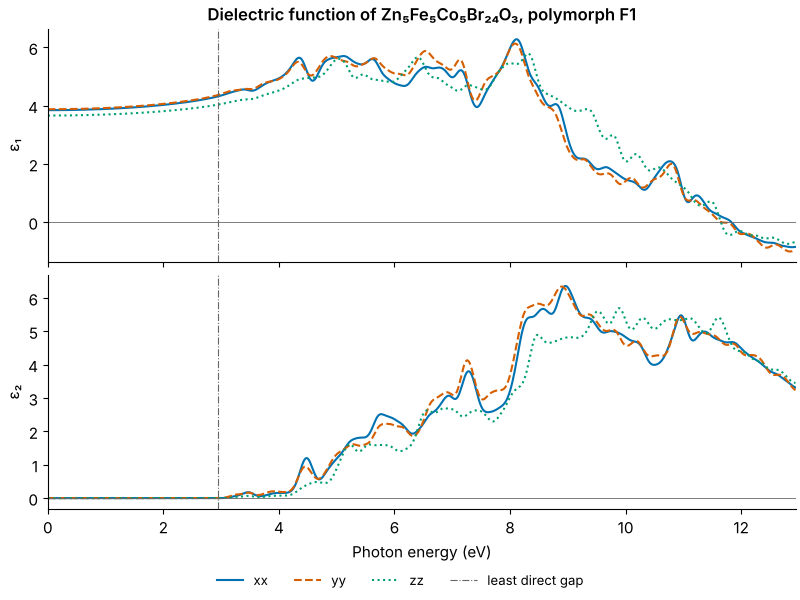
Ordering F1-431 (P1). The real (top) and imaginary (bottom) diagonal parts of the dielectric tensor from independent transitions in r²SCAN+rVV10+U, moved up by 1.17 eV to HSE06's gap, smoothed by 0.05 eV.

The table gives the tensor that results, in the axes above, each value as a mean over 0.02 eV. The complex index is n + ik = √ε, the absorption coefficient is α = 4πk/λ, and the reflectance face on is |(√ε − 1)/(√ε + 1)|². In the table n, k and α are those of the mean of the tensor's diagonal, and R is the mean over its three principal polarisations.

| Energy (eV) | ε₁ xx | ε₁ yy | ε₁ zz | ε₁ xy | ε₁ xz | ε₁ yz | ε₂ xx | ε₂ yy | ε₂ zz | ε₂ xy | ε₂ xz | ε₂ yz | n | k | α (1/µm) | R (%) |
| --- | --- | --- | --- | --- | --- | --- | --- | --- | --- | --- | --- | --- | --- | --- | --- | --- |
| 0.0 | 3.85 | 3.88 | 3.66 | 0.00 | -0.01 | 0.00 | 0.00 | 0.00 | 0.00 | 0.00 | 0.00 | 0.00 | 1.948 | 0.000 | 0.00 | 10.3 |
| 0.5 | 3.86 | 3.89 | 3.67 | 0.00 | -0.01 | 0.00 | 0.00 | 0.00 | 0.00 | 0.00 | 0.00 | 0.00 | 1.951 | 0.000 | 0.00 | 10.4 |
| 1.0 | 3.89 | 3.92 | 3.70 | 0.00 | -0.01 | 0.00 | 0.00 | 0.00 | 0.00 | 0.00 | 0.00 | 0.00 | 1.958 | 0.000 | 0.00 | 10.5 |
| 1.5 | 3.94 | 3.98 | 3.74 | 0.00 | -0.01 | 0.00 | 0.00 | 0.00 | 0.00 | 0.00 | 0.00 | 0.00 | 1.972 | 0.000 | 0.00 | 10.7 |
| 2.0 | 4.03 | 4.06 | 3.81 | 0.00 | -0.01 | 0.00 | 0.00 | 0.00 | 0.00 | 0.00 | 0.00 | 0.00 | 1.992 | 0.000 | 0.00 | 11.0 |
| 2.1 | 4.05 | 4.08 | 3.83 | 0.00 | -0.01 | 0.00 | 0.00 | 0.00 | 0.00 | 0.00 | 0.00 | 0.00 | 1.997 | 0.000 | 0.00 | 11.1 |
| 2.2 | 4.07 | 4.11 | 3.85 | 0.00 | -0.01 | 0.00 | 0.00 | 0.00 | 0.00 | 0.00 | 0.00 | 0.00 | 2.002 | 0.000 | 0.00 | 11.1 |
| 2.3 | 4.09 | 4.13 | 3.87 | 0.00 | -0.01 | 0.00 | 0.00 | 0.00 | 0.00 | 0.00 | 0.00 | 0.00 | 2.008 | 0.000 | 0.00 | 11.2 |
| 2.4 | 4.12 | 4.16 | 3.89 | 0.00 | -0.01 | 0.00 | 0.00 | 0.00 | 0.00 | 0.00 | 0.00 | 0.00 | 2.014 | 0.000 | 0.00 | 11.3 |
| 2.5 | 4.15 | 4.19 | 3.91 | 0.00 | -0.01 | 0.00 | 0.00 | 0.00 | 0.00 | 0.00 | 0.00 | 0.00 | 2.020 | 0.000 | 0.00 | 11.4 |
| 2.6 | 4.18 | 4.22 | 3.93 | 0.00 | -0.01 | 0.00 | 0.00 | 0.00 | 0.00 | 0.00 | 0.00 | 0.00 | 2.028 | 0.000 | 0.00 | 11.5 |
| 2.7 | 4.22 | 4.26 | 3.96 | 0.00 | -0.01 | 0.00 | 0.00 | 0.00 | 0.00 | 0.00 | 0.00 | 0.00 | 2.036 | 0.000 | 0.00 | 11.6 |
| 2.8 | 4.25 | 4.30 | 3.99 | 0.00 | -0.01 | 0.00 | 0.00 | 0.00 | 0.00 | 0.00 | 0.00 | 0.00 | 2.044 | 0.000 | 0.00 | 11.8 |
| 2.9 | 4.30 | 4.34 | 4.02 | 0.00 | -0.01 | 0.00 | 0.00 | 0.00 | 0.00 | 0.00 | 0.00 | 0.00 | 2.054 | 0.000 | 0.00 | 11.9 |
| 3.0 | 4.35 | 4.40 | 4.06 | -0.01 | -0.01 | 0.00 | 0.00 | 0.00 | 0.00 | 0.00 | 0.00 | 0.00 | 2.066 | 0.000 | 0.01 | 12.1 |
| 3.1 | 4.41 | 4.47 | 4.10 | -0.01 | -0.01 | -0.01 | 0.01 | 0.02 | 0.00 | -0.01 | 0.00 | 0.00 | 2.081 | 0.003 | 0.09 | 12.3 |
| 3.2 | 4.48 | 4.53 | 4.14 | 0.01 | -0.02 | 0.00 | 0.05 | 0.09 | 0.02 | -0.03 | 0.01 | -0.01 | 2.093 | 0.012 | 0.40 | 12.5 |
| 3.3 | 4.53 | 4.53 | 4.18 | 0.05 | -0.04 | 0.00 | 0.08 | 0.11 | 0.03 | -0.01 | 0.00 | 0.00 | 2.100 | 0.018 | 0.59 | 12.6 |
| 3.4 | 4.57 | 4.59 | 4.22 | 0.06 | -0.06 | -0.01 | 0.15 | 0.14 | 0.06 | 0.06 | -0.04 | 0.01 | 2.112 | 0.028 | 0.96 | 12.8 |
| 3.5 | 4.51 | 4.56 | 4.22 | -0.03 | 0.00 | -0.01 | 0.19 | 0.18 | 0.07 | 0.10 | -0.07 | -0.02 | 2.105 | 0.034 | 1.22 | 12.7 |
| 3.6 | 4.53 | 4.60 | 4.26 | -0.08 | 0.04 | 0.01 | 0.07 | 0.09 | 0.03 | 0.03 | -0.03 | -0.01 | 2.113 | 0.015 | 0.55 | 12.8 |
| 3.7 | 4.68 | 4.74 | 4.34 | -0.06 | 0.01 | 0.00 | 0.05 | 0.10 | 0.03 | -0.02 | 0.00 | 0.00 | 2.142 | 0.014 | 0.53 | 13.2 |
| 3.8 | 4.79 | 4.81 | 4.40 | -0.03 | 0.00 | 0.00 | 0.10 | 0.17 | 0.05 | -0.05 | -0.02 | 0.00 | 2.161 | 0.025 | 0.96 | 13.5 |
| 3.9 | 4.86 | 4.84 | 4.46 | 0.01 | 0.01 | 0.00 | 0.15 | 0.21 | 0.07 | -0.05 | -0.02 | 0.00 | 2.173 | 0.033 | 1.31 | 13.7 |
| 4.0 | 4.93 | 4.90 | 4.52 | 0.04 | 0.02 | -0.01 | 0.16 | 0.19 | 0.07 | 0.00 | -0.01 | 0.01 | 2.188 | 0.032 | 1.29 | 13.9 |
| 4.1 | 5.06 | 5.03 | 4.60 | 0.01 | 0.02 | -0.02 | 0.15 | 0.18 | 0.08 | 0.03 | -0.01 | -0.01 | 2.213 | 0.031 | 1.29 | 14.3 |
| 4.2 | 5.29 | 5.25 | 4.73 | -0.01 | 0.02 | -0.02 | 0.18 | 0.19 | 0.09 | 0.01 | 0.00 | -0.02 | 2.256 | 0.034 | 1.43 | 14.9 |
| 4.3 | 5.62 | 5.53 | 4.87 | -0.01 | 0.02 | 0.02 | 0.41 | 0.46 | 0.18 | 0.03 | -0.01 | -0.06 | 2.313 | 0.076 | 3.32 | 15.7 |
| 4.4 | 5.66 | 5.45 | 4.93 | -0.06 | 0.07 | 0.06 | 1.03 | 0.92 | 0.32 | 0.01 | -0.01 | -0.01 | 2.318 | 0.164 | 7.30 | 16.0 |
| 4.5 | 5.04 | 5.04 | 4.95 | -0.06 | 0.06 | 0.03 | 1.29 | 0.95 | 0.41 | -0.06 | 0.11 | 0.00 | 2.247 | 0.196 | 8.95 | 15.1 |
| 4.6 | 4.77 | 5.04 | 4.97 | 0.02 | -0.09 | 0.06 | 0.77 | 0.64 | 0.48 | -0.09 | 0.11 | 0.01 | 2.224 | 0.142 | 6.62 | 14.6 |
| 4.7 | 5.21 | 5.35 | 4.98 | 0.08 | -0.12 | 0.05 | 0.49 | 0.54 | 0.48 | -0.04 | -0.03 | 0.05 | 2.278 | 0.111 | 5.28 | 15.3 |
| 4.8 | 5.55 | 5.65 | 5.12 | 0.10 | -0.04 | 0.00 | 0.74 | 0.76 | 0.44 | 0.06 | -0.09 | 0.07 | 2.336 | 0.139 | 6.74 | 16.2 |
| 4.9 | 5.63 | 5.73 | 5.41 | -0.06 | 0.03 | -0.01 | 0.98 | 1.09 | 0.52 | 0.12 | -0.06 | 0.05 | 2.371 | 0.182 | 9.04 | 16.8 |
| 5.0 | 5.66 | 5.63 | 5.63 | -0.13 | 0.04 | -0.04 | 1.19 | 1.33 | 0.89 | -0.05 | -0.04 | 0.07 | 2.387 | 0.238 | 12.07 | 17.2 |
| 5.1 | 5.71 | 5.53 | 5.60 | 0.04 | 0.07 | -0.08 | 1.37 | 1.43 | 1.29 | -0.17 | -0.04 | 0.02 | 2.387 | 0.286 | 14.76 | 17.4 |
| 5.2 | 5.66 | 5.52 | 5.29 | 0.13 | 0.12 | -0.07 | 1.67 | 1.57 | 1.68 | -0.01 | 0.03 | -0.04 | 2.369 | 0.346 | 18.25 | 17.4 |
| 5.3 | 5.49 | 5.34 | 4.88 | 0.09 | 0.05 | 0.01 | 1.77 | 1.63 | 1.50 | -0.01 | 0.13 | -0.07 | 2.316 | 0.353 | 18.98 | 16.7 |
| 5.4 | 5.41 | 5.38 | 5.05 | 0.15 | -0.04 | 0.02 | 1.82 | 1.55 | 1.35 | 0.07 | 0.08 | 0.02 | 2.323 | 0.339 | 18.55 | 16.7 |
| 5.5 | 5.44 | 5.45 | 5.08 | 0.06 | 0.01 | -0.04 | 1.80 | 1.61 | 1.59 | 0.13 | 0.07 | 0.00 | 2.334 | 0.357 | 19.90 | 17.0 |
| 5.6 | 5.65 | 5.63 | 4.89 | 0.07 | -0.04 | -0.03 | 2.00 | 1.71 | 1.60 | 0.14 | 0.11 | -0.08 | 2.352 | 0.377 | 21.38 | 17.3 |
| 5.7 | 5.47 | 5.61 | 4.90 | -0.02 | -0.12 | 0.10 | 2.50 | 2.12 | 1.58 | 0.21 | 0.09 | -0.10 | 2.350 | 0.440 | 25.41 | 17.7 |
| 5.8 | 5.05 | 5.33 | 4.85 | -0.10 | -0.14 | 0.14 | 2.51 | 2.23 | 1.60 | 0.17 | -0.02 | 0.05 | 2.300 | 0.459 | 27.01 | 17.1 |
| 5.9 | 4.91 | 5.20 | 4.82 | -0.17 | -0.08 | 0.06 | 2.45 | 2.23 | 1.59 | 0.11 | -0.07 | 0.10 | 2.278 | 0.459 | 27.43 | 16.9 |
| 6.0 | 4.76 | 5.09 | 4.81 | -0.15 | -0.03 | -0.01 | 2.37 | 2.18 | 1.48 | 0.01 | -0.05 | 0.11 | 2.255 | 0.445 | 27.08 | 16.5 |
| 6.1 | 4.70 | 5.11 | 5.01 | -0.07 | -0.02 | -0.06 | 2.26 | 2.15 | 1.38 | 0.01 | -0.04 | 0.05 | 2.263 | 0.426 | 26.34 | 16.5 |
| 6.2 | 4.65 | 5.00 | 5.21 | -0.09 | -0.02 | 0.00 | 2.09 | 2.07 | 1.48 | 0.06 | -0.02 | -0.02 | 2.264 | 0.415 | 26.09 | 16.4 |
| 6.3 | 4.89 | 5.22 | 5.47 | -0.10 | -0.02 | 0.07 | 1.89 | 1.82 | 1.58 | 0.04 | -0.06 | 0.04 | 2.310 | 0.382 | 24.36 | 16.8 |
| 6.4 | 5.17 | 5.61 | 5.73 | -0.12 | 0.04 | 0.02 | 2.02 | 1.93 | 2.05 | 0.06 | -0.03 | 0.12 | 2.383 | 0.419 | 27.17 | 18.0 |
| 6.5 | 5.33 | 5.90 | 5.46 | -0.19 | 0.00 | -0.04 | 2.22 | 2.28 | 2.61 | 0.03 | 0.03 | 0.12 | 2.410 | 0.492 | 32.39 | 18.8 |
| 6.6 | 5.32 | 5.83 | 5.02 | -0.20 | -0.05 | -0.07 | 2.52 | 2.82 | 2.63 | -0.04 | -0.01 | 0.10 | 2.387 | 0.557 | 37.26 | 19.0 |
| 6.7 | 5.28 | 5.54 | 4.96 | -0.19 | -0.04 | -0.09 | 2.59 | 2.98 | 2.52 | -0.10 | -0.09 | 0.10 | 2.364 | 0.571 | 38.76 | 18.8 |
| 6.8 | 5.32 | 5.45 | 4.92 | -0.15 | 0.07 | -0.18 | 2.82 | 3.08 | 2.68 | -0.14 | -0.09 | 0.08 | 2.366 | 0.604 | 41.64 | 19.1 |
| 6.9 | 5.18 | 5.30 | 4.71 | -0.10 | 0.11 | -0.18 | 3.09 | 3.21 | 2.69 | -0.18 | 0.00 | -0.06 | 2.339 | 0.640 | 44.76 | 19.0 |
| 7.0 | 4.89 | 5.18 | 4.63 | -0.04 | 0.09 | -0.09 | 3.02 | 3.08 | 2.69 | -0.16 | 0.06 | -0.06 | 2.303 | 0.636 | 45.11 | 18.6 |
| 7.1 | 5.20 | 5.63 | 4.46 | -0.04 | 0.04 | -0.12 | 2.95 | 3.17 | 2.55 | -0.16 | 0.13 | -0.07 | 2.341 | 0.618 | 44.45 | 18.8 |
| 7.2 | 5.21 | 5.46 | 4.64 | 0.05 | -0.07 | -0.05 | 3.61 | 4.07 | 2.40 | -0.16 | 0.11 | -0.13 | 2.368 | 0.710 | 51.80 | 20.0 |
| 7.3 | 4.46 | 4.47 | 4.73 | 0.06 | -0.09 | 0.01 | 3.91 | 4.16 | 2.58 | -0.08 | 0.02 | -0.10 | 2.272 | 0.781 | 57.77 | 19.8 |
| 7.4 | 3.87 | 4.07 | 4.64 | 0.02 | -0.02 | 0.04 | 3.34 | 3.42 | 2.63 | -0.06 | -0.01 | -0.05 | 2.171 | 0.721 | 54.10 | 18.0 |
| 7.5 | 4.08 | 4.51 | 4.56 | 0.00 | -0.03 | 0.03 | 2.68 | 2.88 | 2.63 | -0.09 | 0.05 | 0.02 | 2.185 | 0.625 | 47.49 | 17.0 |
| 7.6 | 4.54 | 4.93 | 4.52 | 0.06 | -0.07 | -0.03 | 2.56 | 3.06 | 2.44 | -0.08 | -0.01 | 0.02 | 2.242 | 0.599 | 46.17 | 17.5 |
| 7.7 | 4.84 | 5.02 | 4.81 | 0.02 | 0.01 | -0.02 | 2.59 | 3.19 | 2.25 | -0.01 | 0.01 | -0.01 | 2.288 | 0.585 | 45.67 | 18.0 |
| 7.8 | 5.15 | 5.14 | 5.19 | -0.02 | -0.06 | -0.03 | 2.70 | 3.24 | 2.43 | -0.05 | 0.07 | 0.05 | 2.347 | 0.594 | 46.98 | 18.8 |
| 7.9 | 5.49 | 5.45 | 5.37 | -0.01 | -0.07 | -0.11 | 2.80 | 3.23 | 2.67 | -0.06 | -0.01 | -0.01 | 2.408 | 0.602 | 48.21 | 19.6 |
| 8.0 | 6.00 | 6.00 | 5.49 | -0.03 | -0.05 | -0.05 | 3.17 | 3.64 | 3.04 | -0.08 | 0.01 | -0.06 | 2.502 | 0.656 | 53.22 | 21.2 |
| 8.1 | 6.36 | 6.20 | 5.40 | 0.04 | -0.06 | -0.07 | 3.95 | 4.47 | 3.27 | -0.12 | 0.00 | 0.00 | 2.562 | 0.761 | 62.46 | 22.7 |
| 8.2 | 6.09 | 5.86 | 5.51 | 0.04 | -0.05 | -0.13 | 4.99 | 5.37 | 3.36 | -0.06 | -0.01 | -0.10 | 2.571 | 0.890 | 73.94 | 24.0 |
| 8.3 | 5.30 | 5.08 | 5.88 | 0.02 | -0.04 | 0.03 | 5.46 | 5.74 | 3.82 | -0.09 | 0.03 | -0.14 | 2.530 | 0.989 | 83.22 | 24.8 |
| 8.4 | 4.86 | 4.67 | 5.57 | 0.11 | -0.11 | 0.02 | 5.40 | 5.78 | 4.77 | -0.08 | 0.04 | 0.00 | 2.485 | 1.070 | 91.06 | 25.3 |
| 8.5 | 4.63 | 4.26 | 4.70 | 0.01 | -0.16 | -0.03 | 5.62 | 5.85 | 4.93 | 0.00 | 0.01 | -0.07 | 2.412 | 1.134 | 97.70 | 25.4 |
| 8.6 | 4.14 | 3.98 | 4.43 | 0.06 | -0.18 | 0.04 | 5.70 | 5.75 | 4.66 | -0.12 | -0.12 | 0.03 | 2.344 | 1.146 | 99.87 | 25.0 |
| 8.7 | 3.93 | 3.94 | 4.35 | 0.11 | -0.09 | -0.17 | 5.48 | 5.83 | 4.65 | -0.05 | -0.15 | 0.06 | 2.321 | 1.146 | 101.02 | 24.8 |
| 8.8 | 4.14 | 3.72 | 4.25 | 0.10 | -0.01 | -0.20 | 5.67 | 6.20 | 4.71 | -0.06 | -0.18 | -0.16 | 2.332 | 1.185 | 105.66 | 25.4 |
| 8.9 | 3.71 | 3.08 | 4.11 | 0.22 | 0.06 | -0.06 | 6.34 | 6.40 | 4.79 | -0.04 | -0.07 | -0.24 | 2.293 | 1.275 | 114.97 | 26.5 |
| 9.0 | 2.84 | 2.49 | 3.95 | 0.20 | -0.03 | 0.03 | 6.37 | 6.16 | 4.82 | 0.21 | -0.01 | -0.23 | 2.197 | 1.317 | 120.10 | 26.7 |
| 9.1 | 2.30 | 2.18 | 3.83 | -0.07 | -0.02 | 0.12 | 5.95 | 5.82 | 4.82 | 0.26 | -0.09 | -0.19 | 2.116 | 1.307 | 120.56 | 26.2 |
| 9.2 | 2.17 | 2.12 | 3.81 | -0.21 | -0.03 | 0.13 | 5.52 | 5.47 | 4.80 | 0.05 | 0.00 | -0.12 | 2.075 | 1.268 | 118.24 | 25.4 |
| 9.3 | 2.20 | 2.19 | 3.88 | -0.11 | -0.10 | 0.15 | 5.40 | 5.47 | 4.91 | -0.09 | -0.08 | -0.08 | 2.085 | 1.261 | 118.87 | 25.3 |
| 9.4 | 2.00 | 1.91 | 3.89 | -0.04 | -0.06 | 0.12 | 5.40 | 5.53 | 5.28 | -0.09 | -0.13 | 0.00 | 2.073 | 1.303 | 124.18 | 26.0 |
| 9.5 | 1.79 | 1.66 | 3.41 | 0.01 | -0.01 | 0.04 | 5.15 | 5.29 | 5.67 | -0.10 | -0.16 | -0.06 | 2.016 | 1.332 | 128.27 | 26.1 |
| 9.6 | 1.87 | 1.63 | 2.89 | 0.06 | 0.07 | 0.12 | 4.92 | 5.04 | 5.50 | -0.05 | -0.12 | -0.08 | 1.963 | 1.312 | 127.68 | 25.4 |
| 9.7 | 1.89 | 1.70 | 2.85 | 0.01 | 0.06 | 0.13 | 5.01 | 5.00 | 5.15 | 0.00 | -0.05 | -0.06 | 1.954 | 1.293 | 127.16 | 25.0 |
| 9.8 | 1.73 | 1.54 | 3.09 | -0.02 | -0.01 | 0.18 | 5.00 | 5.09 | 5.43 | -0.06 | -0.01 | -0.02 | 1.964 | 1.317 | 130.85 | 25.6 |
| 9.9 | 1.59 | 1.24 | 2.47 | 0.02 | -0.09 | 0.17 | 4.95 | 4.82 | 5.81 | -0.05 | -0.09 | 0.08 | 1.904 | 1.363 | 136.80 | 26.1 |
| 10.0 | 1.46 | 1.41 | 2.00 | -0.02 | -0.02 | 0.10 | 4.82 | 4.53 | 5.31 | -0.07 | -0.21 | 0.11 | 1.840 | 1.328 | 134.57 | 25.1 |
| 10.1 | 1.41 | 1.57 | 2.23 | 0.03 | 0.09 | 0.03 | 4.71 | 4.63 | 4.98 | -0.13 | -0.20 | 0.12 | 1.846 | 1.293 | 132.37 | 24.5 |
| 10.2 | 1.32 | 1.35 | 2.40 | 0.12 | 0.18 | -0.01 | 4.69 | 4.77 | 5.24 | -0.10 | -0.15 | 0.01 | 1.854 | 1.322 | 136.62 | 25.2 |
| 10.3 | 1.07 | 1.13 | 2.04 | 0.13 | 0.19 | 0.10 | 4.49 | 4.47 | 5.46 | -0.01 | -0.02 | 0.00 | 1.792 | 1.342 | 140.07 | 25.4 |
| 10.4 | 1.20 | 1.33 | 1.72 | 0.07 | 0.11 | 0.08 | 4.05 | 4.23 | 5.22 | -0.01 | 0.01 | 0.09 | 1.751 | 1.285 | 135.47 | 24.0 |
| 10.5 | 1.54 | 1.49 | 1.85 | 0.11 | 0.11 | 0.01 | 3.98 | 4.27 | 5.02 | 0.00 | 0.01 | 0.06 | 1.781 | 1.242 | 132.19 | 23.2 |
| 10.6 | 1.80 | 1.53 | 1.89 | 0.07 | 0.07 | 0.11 | 4.05 | 4.28 | 5.21 | 0.02 | 0.05 | 0.02 | 1.814 | 1.244 | 133.63 | 23.3 |
| 10.7 | 2.07 | 1.81 | 1.72 | 0.06 | 0.03 | 0.10 | 4.33 | 4.27 | 5.36 | -0.01 | 0.00 | 0.18 | 1.855 | 1.254 | 136.01 | 23.6 |
| 10.8 | 2.11 | 2.10 | 1.47 | 0.13 | 0.07 | -0.04 | 4.79 | 4.79 | 5.36 | -0.05 | 0.00 | 0.19 | 1.900 | 1.310 | 143.45 | 25.0 |
| 10.9 | 1.83 | 1.63 | 1.34 | 0.22 | 0.06 | -0.12 | 5.40 | 5.50 | 5.33 | 0.12 | 0.04 | 0.11 | 1.903 | 1.421 | 157.02 | 27.2 |
| 11.0 | 0.89 | 0.85 | 1.20 | 0.02 | 0.01 | -0.09 | 5.52 | 5.35 | 5.33 | 0.24 | 0.06 | 0.00 | 1.798 | 1.502 | 167.45 | 28.7 |
| 11.1 | 0.61 | 0.71 | 1.01 | -0.13 | -0.06 | -0.02 | 4.78 | 4.94 | 5.42 | 0.10 | 0.03 | 0.01 | 1.715 | 1.472 | 165.56 | 28.1 |
| 11.2 | 0.96 | 0.79 | 0.66 | -0.06 | -0.05 | -0.01 | 4.72 | 4.93 | 5.31 | -0.02 | -0.09 | 0.05 | 1.711 | 1.456 | 165.33 | 27.7 |
| 11.3 | 0.86 | 0.59 | 0.54 | 0.02 | 0.05 | -0.04 | 4.96 | 5.00 | 5.05 | -0.04 | -0.10 | 0.08 | 1.690 | 1.481 | 169.61 | 28.3 |
| 11.4 | 0.54 | 0.43 | 0.64 | 0.07 | 0.08 | -0.11 | 5.01 | 4.92 | 4.88 | 0.01 | -0.05 | 0.09 | 1.658 | 1.489 | 172.00 | 28.5 |
| 11.5 | 0.34 | 0.28 | 0.77 | 0.04 | 0.07 | -0.17 | 4.82 | 4.90 | 5.15 | 0.09 | -0.05 | -0.01 | 1.650 | 1.502 | 175.12 | 28.9 |
| 11.6 | 0.26 | 0.05 | 0.30 | -0.05 | 0.11 | -0.14 | 4.76 | 4.81 | 5.50 | 0.10 | -0.01 | -0.11 | 1.617 | 1.553 | 182.62 | 30.2 |
| 11.7 | 0.14 | -0.03 | -0.32 | -0.09 | 0.03 | 0.01 | 4.67 | 4.60 | 5.21 | 0.02 | 0.04 | -0.19 | 1.542 | 1.565 | 185.56 | 30.7 |
| 11.8 | 0.08 | 0.00 | -0.49 | -0.05 | 0.02 | 0.13 | 4.68 | 4.60 | 4.70 | -0.03 | -0.05 | -0.07 | 1.504 | 1.549 | 185.28 | 30.6 |
| 11.9 | -0.16 | -0.27 | -0.33 | -0.04 | 0.10 | 0.07 | 4.68 | 4.66 | 4.41 | -0.04 | -0.05 | 0.07 | 1.472 | 1.556 | 187.68 | 31.0 |
| 12.0 | -0.36 | -0.45 | -0.29 | 0.01 | 0.09 | -0.01 | 4.47 | 4.35 | 4.42 | -0.06 | 0.00 | 0.02 | 1.425 | 1.548 | 188.31 | 31.2 |
| 12.1 | -0.44 | -0.35 | -0.43 | 0.02 | 0.09 | 0.00 | 4.34 | 4.27 | 4.33 | -0.02 | -0.01 | 0.05 | 1.401 | 1.540 | 188.81 | 31.1 |
| 12.2 | -0.51 | -0.48 | -0.44 | 0.01 | 0.12 | -0.08 | 4.20 | 4.30 | 4.16 | -0.06 | 0.00 | 0.03 | 1.373 | 1.537 | 190.00 | 31.3 |
| 12.3 | -0.60 | -0.67 | -0.48 | 0.10 | 0.15 | -0.06 | 4.10 | 4.24 | 4.12 | -0.04 | 0.07 | -0.06 | 1.344 | 1.546 | 192.69 | 31.8 |
| 12.4 | -0.69 | -0.89 | -0.58 | 0.07 | 0.07 | 0.00 | 3.96 | 4.02 | 3.99 | 0.04 | 0.15 | -0.05 | 1.291 | 1.544 | 194.09 | 32.4 |
| 12.5 | -0.70 | -0.86 | -0.54 | 0.03 | -0.02 | 0.00 | 3.79 | 3.71 | 3.85 | 0.04 | 0.11 | -0.03 | 1.255 | 1.508 | 190.99 | 31.8 |
| 12.6 | -0.72 | -0.73 | -0.54 | 0.00 | -0.03 | 0.01 | 3.74 | 3.69 | 3.86 | 0.03 | 0.03 | -0.03 | 1.256 | 1.498 | 191.34 | 31.5 |
| 12.7 | -0.82 | -0.87 | -0.68 | 0.00 | 0.00 | 0.01 | 3.61 | 3.71 | 3.81 | -0.02 | 0.00 | -0.02 | 1.225 | 1.513 | 194.79 | 32.3 |
| 12.8 | -0.84 | -1.01 | -0.77 | 0.07 | 0.07 | 0.00 | 3.50 | 3.52 | 3.61 | -0.02 | -0.01 | -0.01 | 1.179 | 1.504 | 195.08 | 32.7 |
| 12.9 | -0.87 | -1.00 | -0.70 | 0.09 | 0.08 | -0.01 | 3.34 | 3.27 | 3.46 | 0.05 | 0.08 | -0.02 | 1.142 | 1.469 | 192.10 | 32.4 |
| 13.0 | -0.84 | -0.84 | -0.64 | 0.00 | 0.00 | 0.00 | 3.27 | 3.19 | 3.45 | 0.07 | 0.09 | -0.04 | 1.144 | 1.443 | 190.12 | 31.5 |
| 13.5 | -0.84 | -0.79 | -0.82 | -0.07 | -0.02 | 0.01 | 3.23 | 3.04 | 3.42 | 0.03 | 0.02 | 0.01 | 1.121 | 1.441 | 197.11 | 31.8 |
| 14.0 | -1.32 | -1.39 | -1.56 | 0.00 | 0.00 | -0.04 | 2.43 | 2.40 | 2.58 | 0.01 | 0.03 | 0.04 | 0.845 | 1.462 | 207.40 | 39.0 |
| 14.5 | -1.02 | -1.13 | -1.18 | -0.02 | 0.02 | 0.04 | 1.94 | 1.92 | 2.00 | 0.03 | 0.03 | -0.05 | 0.754 | 1.294 | 190.23 | 36.5 |
| 15.0 | -0.85 | -0.88 | -0.99 | 0.00 | -0.01 | 0.03 | 1.82 | 1.77 | 1.66 | -0.05 | 0.02 | -0.04 | 0.729 | 1.200 | 182.49 | 34.2 |
| 15.5 | -0.84 | -0.95 | -0.73 | 0.02 | 0.02 | 0.02 | 1.53 | 1.46 | 1.47 | 0.01 | -0.01 | 0.03 | 0.659 | 1.128 | 177.26 | 34.5 |
| 16.0 | -0.65 | -0.71 | -0.68 | 0.00 | -0.01 | 0.05 | 1.35 | 1.32 | 1.52 | 0.01 | 0.02 | 0.03 | 0.661 | 1.056 | 171.24 | 31.8 |
| 16.5 | -0.64 | -0.62 | -0.72 | -0.01 | -0.01 | 0.00 | 1.20 | 1.19 | 1.26 | 0.00 | -0.01 | 0.03 | 0.602 | 1.012 | 169.26 | 32.9 |
| 17.0 | -0.56 | -0.58 | -0.62 | 0.01 | 0.00 | 0.00 | 1.11 | 0.99 | 1.01 | 0.02 | 0.00 | 0.01 | 0.549 | 0.944 | 162.65 | 33.3 |
| 17.5 | -0.44 | -0.41 | -0.46 | 0.02 | 0.01 | -0.02 | 0.87 | 0.82 | 0.86 | 0.01 | -0.01 | 0.00 | 0.511 | 0.835 | 148.17 | 31.4 |
| 18.0 | -0.32 | -0.28 | -0.28 | -0.01 | -0.02 | -0.03 | 0.80 | 0.76 | 0.75 | 0.02 | 0.00 | 0.00 | 0.514 | 0.746 | 136.09 | 27.8 |
| 18.5 | -0.19 | -0.22 | -0.16 | -0.02 | -0.01 | -0.01 | 0.77 | 0.71 | 0.79 | 0.01 | 0.03 | -0.02 | 0.542 | 0.697 | 130.75 | 24.3 |
| 19.0 | -0.14 | -0.15 | -0.13 | 0.00 | -0.01 | 0.01 | 0.75 | 0.74 | 0.83 | 0.00 | 0.01 | -0.01 | 0.567 | 0.680 | 130.86 | 22.3 |
| 19.5 | -0.11 | -0.11 | -0.18 | 0.01 | -0.01 | -0.01 | 0.68 | 0.68 | 0.73 | 0.00 | 0.01 | 0.01 | 0.536 | 0.648 | 128.11 | 22.8 |
| 20.0 | -0.09 | -0.08 | -0.09 | 0.00 | 0.00 | 0.00 | 0.63 | 0.64 | 0.64 | 0.00 | 0.00 | 0.00 | 0.527 | 0.603 | 122.18 | 21.8 |
| 20.5 | -0.03 | -0.01 | -0.09 | 0.00 | -0.01 | -0.01 | 0.57 | 0.56 | 0.61 | 0.01 | -0.01 | -0.01 | 0.519 | 0.559 | 116.18 | 20.7 |
| 21.0 | 0.02 | 0.02 | -0.02 | 0.00 | 0.00 | -0.01 | 0.55 | 0.53 | 0.52 | -0.01 | 0.00 | 0.00 | 0.520 | 0.511 | 108.81 | 19.1 |
| 21.5 | 0.05 | 0.05 | 0.04 | 0.00 | 0.00 | 0.00 | 0.48 | 0.46 | 0.46 | 0.00 | 0.00 | 0.00 | 0.507 | 0.460 | 100.34 | 18.3 |
| 22.0 | 0.12 | 0.13 | 0.10 | 0.00 | -0.01 | 0.00 | 0.47 | 0.45 | 0.45 | 0.00 | -0.01 | 0.00 | 0.540 | 0.420 | 93.69 | 15.2 |
| 22.5 | 0.13 | 0.15 | 0.15 | 0.00 | -0.01 | 0.00 | 0.44 | 0.44 | 0.43 | 0.00 | 0.00 | 0.00 | 0.550 | 0.397 | 90.60 | 14.1 |
| 23.0 | 0.16 | 0.17 | 0.16 | 0.00 | 0.00 | 0.00 | 0.47 | 0.48 | 0.42 | 0.01 | 0.00 | 0.00 | 0.570 | 0.401 | 93.45 | 13.2 |
| 23.5 | 0.12 | 0.14 | 0.15 | -0.01 | 0.01 | 0.00 | 0.39 | 0.39 | 0.40 | 0.00 | -0.01 | 0.00 | 0.523 | 0.374 | 89.04 | 14.9 |
| 24.0 | 0.19 | 0.19 | 0.21 | 0.00 | 0.00 | 0.00 | 0.37 | 0.36 | 0.36 | 0.00 | -0.01 | 0.00 | 0.552 | 0.330 | 80.31 | 12.3 |
| 24.5 | 0.18 | 0.19 | 0.22 | 0.00 | 0.00 | 0.00 | 0.33 | 0.33 | 0.34 | 0.01 | 0.00 | 0.00 | 0.539 | 0.308 | 76.37 | 12.5 |
| 25.0 | 0.23 | 0.23 | 0.25 | -0.01 | 0.00 | 0.00 | 0.28 | 0.29 | 0.30 | 0.01 | 0.00 | 0.00 | 0.553 | 0.261 | 66.19 | 10.8 |

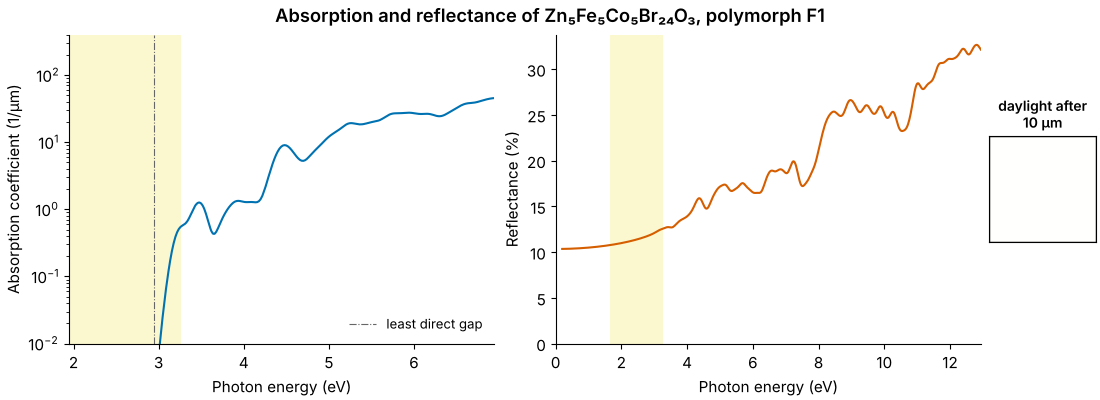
Ordering F1-431 (P1). The absorption coefficient of the mean permittivity (left), and the reflectance face on as a mean over polarisations, smoothed by 0.05 eV (middle), moved up by 1.17 eV to HSE06's gap. Yellow marks the visible range. The square is the colour of daylight after 10 µm of the crystal, with no loss to reflection.

Daylight that has passed 10 µm of the crystal has the CIELAB coordinates L* 100, a* 0, b* 0, which is colourless. With no shift it has L* 26, a* 54, b* 39, which is dark red. Daylight and the eye are the CIE's standards, D65 and the observer of 1931. Excitons, which are left out, absorb below the gap, and so could colour it.

These are the most prominent peaks of the mean ε₂ between bands below 13 eV, after smoothing by 0.1 eV. The shares are those of the transitions within 0.25 eV of each, by the shells on which they start and end.

| Energy (eV) | ε₂ | Largest shares |
| --- | --- | --- |
| 4.50 | 0.74 | Br p → Co d 30%, Co d → Co d 11% and Br p → Fe d 9% |
| 7.28 | 3.33 | Br p → Fe d 15%, Br p → Br p 11% and Br p → Zn s 9% |
| 8.94 | 5.72 | Br p → Br p 14% and Br p → Br d 9% |
| 10.96 | 5.28 | Br p → Br d 16% and Br p → Br p 13% |

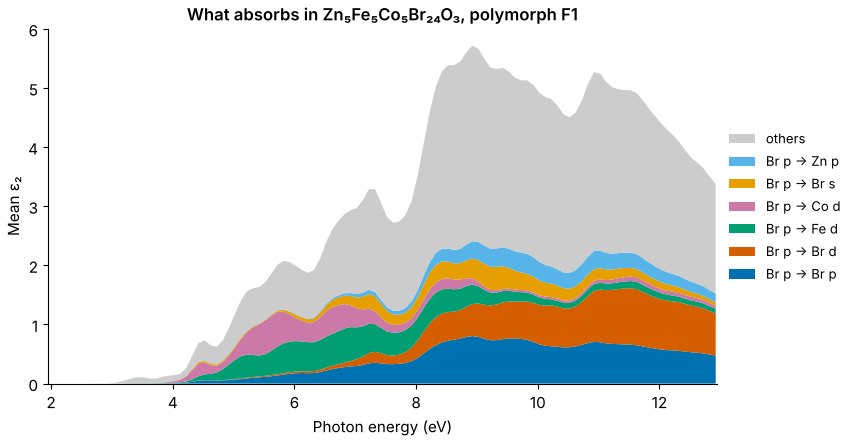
Ordering F1-431 (P1). The mean ε₂, moved up by 1.17 eV to HSE06's gap, smoothed by 0.1 eV and split by the shells on which its transitions start and end. The shares are those at the coarser mesh's points, by the states' weights in the atoms' spheres.

#### Energy loss and films

A fast electron loses energy in proportion to −Im(1/ε), which peaks at a plasmon, where ε₁ passes through zero. A peak at which ε₁ stays far from zero comes from transitions between bands, and the main plasmon can lie above the range shown. Local fields, which are left out, move such peaks, and transitions above 30 eV count here only by their static part. The curve is highest near the end of its range, and isn't reliable there, since local fields can damp such a rise strongly and the calculated bands are running out.

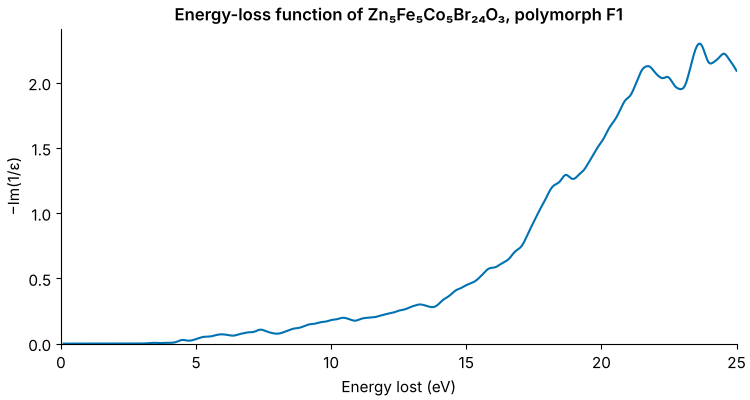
Ordering F1-431 (P1). The loss function of the mean permittivity, as fast electrons would see it at small angles, moved up by 1.17 eV to HSE06's gap, smoothed by 0.1 eV.

A free-standing film of thickness d passes the share |(1 − r²) e^(iδ) / (1 − r² e^(2iδ))|² of the light, with r = (√ε − 1)/(√ε + 1) and δ = 2π √ε d/λ. The table gives it in %, for the mean permittivity.

| Wavelength (nm) | 50 nm | 200 nm | 1000 nm |
| --- | --- | --- | --- |
| 193 | 16.3 | 0.2 | 0.0 |
| 248 | 46.2 | 6.4 | 0.0 |
| 355 | 59.4 | 51.6 | 23.2 |
| 405 | 61.2 | 97.7 | 74.0 |
| 486 | 64.7 | 69.4 | 69.8 |
| 589 | 70.0 | 68.8 | 81.5 |
| 656 | 73.3 | 82.7 | 98.3 |
| 1064 | 86.4 | 77.9 | 73.3 |
| 1550 | 92.8 | 65.8 | 65.9 |
| 2500 | 97.0 | 73.7 | 66.7 |

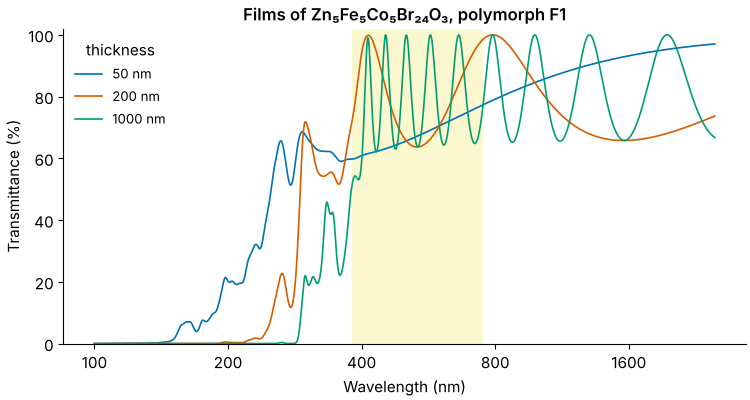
Ordering F1-431 (P1). The transmittance of free-standing films of fine grains, with their interference fringes, moved up by 1.17 eV to HSE06's gap. Yellow marks the visible range.

#### Refractive index

Under the gap the principal indices are the roots of the tensor's eigenvalues, and the birefringence is the greatest less the least. The lattice's part, which lowers the index in the infrared, is left out.

| Wavelength (nm) | Least | Middle | Greatest | Mean | Birefringence |
| --- | --- | --- | --- | --- | --- |
| 486 | 1.980 | 2.041 | 2.050 | 2.024 | 0.070 |
| 589 | 1.957 | 2.012 | 2.021 | 1.997 | 0.064 |
| 656 | 1.948 | 2.001 | 2.010 | 1.986 | 0.062 |
| 1064 | 1.926 | 1.976 | 1.984 | 1.962 | 0.058 |
| 1550 | 1.919 | 1.968 | 1.976 | 1.954 | 0.057 |
| 2500 | 1.916 | 1.964 | 1.972 | 1.950 | 0.056 |
| 5000 | 1.914 | 1.962 | 1.970 | 1.949 | 0.056 |

The Abbe number is (n₅₈₉ − 1)/(n₄₈₆ − n₆₅₆) = 0.9966/0.03755 = 27. Infrared phonons and excitons, which are missing, would both lower it.

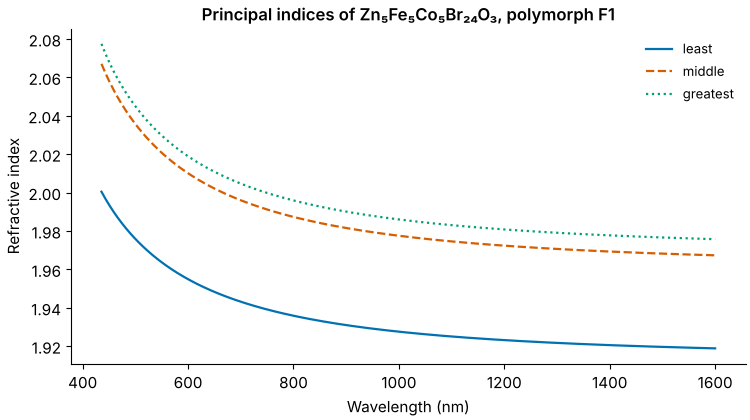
Ordering F1-431 (P1). The three principal refractive indices where the crystal doesn't absorb by direct transitions, moved up by 1.17 eV to HSE06's gap. The lattice's part is left out.

Up to 2.21 eV the mean permittivity fits Sellmeier's form n² = 2.2660 + 1.5292 λ²/(λ² − 0.03870), with λ in µm, and misses by 5.1e-05 as a root mean square. From it come the group index, n − λ dn/dλ, and the dispersion of the group velocity, λ³/(2πc²) d²n/dλ². The lattice's part, which turns the dispersion negative in the infrared, is left out.

| Wavelength (nm) | Index | Group index | Dispersion (fs²/mm) |
| --- | --- | --- | --- |
| 589 | 1.997 | 2.105 | 389 |
| 656 | 1.987 | 2.070 | 326 |
| 1064 | 1.962 | 1.991 | 168 |
| 1550 | 1.955 | 1.968 | 109 |
| 2500 | 1.951 | 1.955 | 66 |

#### As a solar absorber

A film of thickness d with a mirror behind it absorbs the share 1 − exp(−2αd) of each energy in the standard spectrum AM1.5G (ASTM G173, 1000 W/m²), which gives its short-circuit current J. Its dark current is taken as the emission of a perfect absorber with its gap of 2.9420 eV, without spin–orbit coupling, at 300 K: J₀ = 2πq (kT)³ (x² + 2x + 2) exp(−x)/(h³c²) = 1.36e-43 mA/cm², with q the electron's charge and x the gap over kT. So a weak edge lowers the current, and isn't allowed to raise the open-circuit voltage, V = kT ln(J/J₀ + 1)/q. The efficiency is the greatest power on the diode's curve, J × V × the fill factor, over the sunlight's. All the sunlight above the gap would give 2.2 mA/cm² and 5.3%, which is Shockley and Queisser's limit. Defects, reflection and transport are left out.

| Thickness (nm) | J (mA/cm²) | Share of the light above the gap (%) | V (V) | Fill factor | Efficiency (%) |
| --- | --- | --- | --- | --- | --- |
| 50 | 0.09 | 4 | 2.489 | 0.943 | 0.2 |
| 100 | 0.17 | 8 | 2.506 | 0.943 | 0.4 |
| 200 | 0.31 | 14 | 2.522 | 0.943 | 0.7 |
| 500 | 0.63 | 29 | 2.540 | 0.944 | 1.5 |
| 1000 | 0.94 | 43 | 2.550 | 0.944 | 2.3 |
| 2000 | 1.21 | 55 | 2.557 | 0.944 | 2.9 |
| 5000 | 1.44 | 66 | 2.561 | 0.944 | 3.5 |

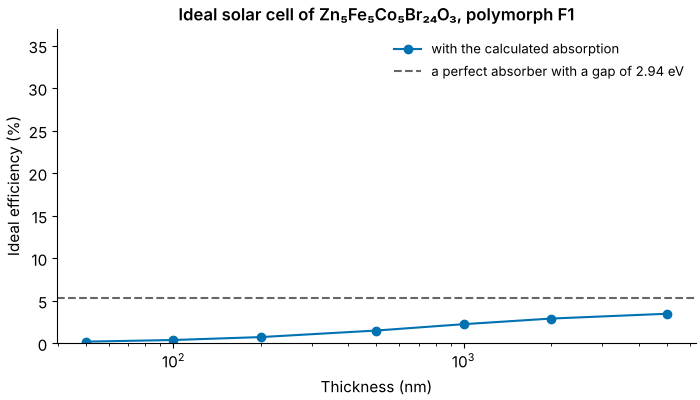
Ordering F1-431 (P1). An ideal solar cell's efficiency against the film's thickness, with two passes of the light and a perfect absorber's dark current.

#### Error bars

Each value was found again from the coarser mesh's spectrum, and with the gap raised by its own error bar. Its error bar is the root of the sum of the two changes' squares. That covers the sampling of the Brillouin zone alone, and not along a₃, where both meshes have the same count. The last column has each value with r²SCAN+rVV10+U's own gap, and so shows how much it hangs on the functional. Neither covers excitons, local fields or the lattice's motion.

|  | Finer mesh | Coarser mesh | Gap raised by its error bar | ± | Shifted by 0.72 eV | With no shift |
| --- | --- | --- | --- | --- | --- | --- |
| Mean electronic permittivity after the shift | 3.795 | 3.850 | 3.717 | 0.096 | 3.943 | 4.221 |
| Least principal permittivity | 3.661 | 3.667 | 3.589 | 0.072 | 3.797 | 4.050 |
| Greatest principal permittivity | 3.878 | 3.959 | 3.796 | 0.115 | 4.033 | 4.325 |
| Mean index at 589 nm | 1.9966 | 2.0127 | 1.9712 | 0.0301 | 2.0461 | – |
| Birefringence at 589 nm without local fields | 0.0644 | 0.0862 | 0.0611 | 0.0221 | 0.0719 | – |
| Abbe number | 26.5 | 25.6 | 29.7 | 3.3 | – | – |
| Energy at which absorption first reaches 1 per µm (eV) | 3.406 | 3.843 | 3.657 | 0.504 | 2.983 | 3.025 |
| Absorption 0.5 eV above the least direct gap (1/µm) | 1.20 | 0.93 | 1.30 | 0.29 | 1.04 | 0.78 |
| Absorption 1 eV above the least direct gap (1/µm) | 1.33 | 1.28 | 1.43 | 0.11 | 1.17 | 0.92 |
| Ideal solar efficiency of a 500 nm film (%) | 1.51 | 1.39 | 0.84 | 0.69 | 4.03 | 9.51 |
| Ideal solar efficiency of a 2 µm film (%) | 2.92 | 2.87 | 1.60 | 1.32 | 7.74 | 18.00 |
| Solar limit of a perfect absorber with the same gap (%) | 5.32 | 5.32 | 2.79 | 2.53 | 12.75 | 27.77 |
| Reflectance at 589 nm (%) | 11.06 | 11.30 | 10.68 | 0.45 | 11.79 | 13.37 |

The error bar of HSE06's gaps is the 0.2632 eV between its two meshes, and covers the mesh alone.

### Ordering F1-1 (P1)

#### Set-up

The cell has 42 atoms, and these vectors in Å, which fix the axes x, y and z and all fractional coordinates: a₁ = (6.4410, 0.0000, 0.0000); a₂ = (3.2184, 5.5796, 0.0000); a₃ = (1.7398, -0.4199, 27.6063). The ground state is that of r²SCAN+rVV10 in VASP, at 600 eV on a 3×3×1 mesh, with 411 valence electrons. A Hubbard U − J of 2.1 eV on the d shell of Fe and 2.3 eV on the d shell of Co is added, as calculated in VASP for this composition, chosen within the range tried to match HSE06's moment, and the structure is kept as it was relaxed, without a U and with the relaxation's own spins. The spins are in the lowest collinear order that was found for a cell of 42 atoms, with opposed sublattices.

```
       N       E                     dE             d eps       ncg     rms          rms(c)
DAV:   1     0.104574474224E+05    0.10457E+05   -0.16089E+05  6165   0.316E+03
DAV:   2     0.284898451044E+04   -0.76085E+04   -0.71200E+04  6525   0.124E+03
DAV:   3     0.223201162617E+03   -0.26258E+04   -0.24881E+04  9480   0.891E+02
DAV:   4    -0.454880948778E+03   -0.67808E+03   -0.61900E+03 10050   0.560E+02
DAV:   5    -0.613855305277E+03   -0.15897E+03   -0.15126E+03 10155   0.362E+02
DAV:   6    -0.656960516814E+03   -0.43105E+02   -0.42005E+02 10200   0.175E+02    0.545E+01
DAV:   7    -0.537219352328E+03    0.11974E+03   -0.46461E+02 10065   0.259E+02    0.346E+01
DAV:   8    -0.541580492364E+03   -0.43611E+01   -0.84311E+01 10035   0.170E+02    0.565E+01
DAV:   9    -0.539840969564E+03    0.17395E+01   -0.86463E+01 10095   0.936E+01    0.292E+01
DAV:  10    -0.540361161558E+03   -0.52019E+00   -0.14889E+01 10155   0.458E+01    0.264E+01
DAV:  11    -0.539338977003E+03    0.10222E+01   -0.96104E+00 10110   0.382E+01    0.198E+01
DAV:  12    -0.539719824098E+03   -0.38085E+00   -0.37529E+00 10095   0.189E+01    0.219E+01
DAV:  13    -0.539806268850E+03   -0.86445E-01   -0.10881E+01  8880   0.260E+01    0.212E+01
DAV:  14    -0.540871130798E+03   -0.10649E+01   -0.57199E+00  9030   0.344E+01    0.224E+01
DAV:  15    -0.542152043540E+03   -0.12809E+01   -0.48279E+00  9600   0.274E+01    0.196E+01
DAV:  16    -0.541996319188E+03    0.15572E+00   -0.17695E+00 10080   0.130E+01    0.167E+01
DAV:  17    -0.543117376275E+03   -0.11211E+01   -0.19524E+00  9885   0.191E+01    0.128E+01
DAV:  18    -0.543019884574E+03    0.97492E-01   -0.17121E-01 10005   0.303E+00    0.128E+01
DAV:  19    -0.543005728297E+03    0.14156E-01   -0.40076E-02  9990   0.311E+00    0.129E+01
DAV:  20    -0.542783243406E+03    0.22248E+00   -0.12782E+00  9495   0.145E+01    0.159E+01
DAV:  21    -0.543148306513E+03   -0.36506E+00   -0.22357E+00  8760   0.252E+01    0.133E+01
DAV:  22    -0.544931372279E+03   -0.17831E+01   -0.52958E+00  9540   0.437E+01    0.296E+01
DAV:  23    -0.544253010028E+03    0.67836E+00   -0.12057E+00 10095   0.860E+00    0.245E+01
DAV:  24    -0.543976891973E+03    0.27612E+00   -0.14804E+00 10155   0.796E+00    0.185E+01
DAV:  25    -0.544022660394E+03   -0.45768E-01   -0.85557E-02  9885   0.184E+00    0.179E+01
DAV:  26    -0.544166850388E+03   -0.14419E+00   -0.32368E+00  9300   0.213E+01    0.131E+01
DAV:  27    -0.544613176813E+03   -0.44633E+00   -0.17904E+00 10080   0.172E+01    0.115E+01
DAV:  28    -0.544926695332E+03   -0.31352E+00   -0.29595E-01 10140   0.553E+00    0.109E+01
DAV:  29    -0.545690318425E+03   -0.76362E+00   -0.13999E+00  9945   0.243E+01    0.882E+00
DAV:  30    -0.545522943730E+03    0.16737E+00   -0.16442E+00 10200   0.288E+01    0.788E+00
DAV:  31    -0.545857669427E+03   -0.33473E+00   -0.79031E-01  9885   0.179E+01    0.741E+00
DAV:  32    -0.545841786746E+03    0.15883E-01   -0.33040E-01 10200   0.810E+00    0.749E+00
DAV:  33    -0.545736232054E+03    0.10555E+00   -0.25669E-01 10020   0.111E+01    0.752E+00
DAV:  34    -0.545605786809E+03    0.13045E+00   -0.42346E-01  9960   0.144E+01    0.734E+00
DAV:  35    -0.545612436842E+03   -0.66500E-02   -0.29152E-01 10200   0.104E+01    0.701E+00
DAV:  36    -0.545661091678E+03   -0.48655E-01   -0.22481E-01 10200   0.112E+01    0.649E+00
DAV:  37    -0.545697446964E+03   -0.36355E-01   -0.13540E-01 10155   0.584E+00    0.622E+00
DAV:  38    -0.545742619134E+03   -0.45172E-01   -0.16453E-01 10170   0.797E+00    0.566E+00
DAV:  39    -0.545819449346E+03   -0.76830E-01   -0.36559E-01 10155   0.106E+01    0.484E+00
DAV:  40    -0.545786463322E+03    0.32986E-01   -0.92962E-01 10050   0.170E+01    0.410E+00
DAV:  41    -0.545649960228E+03    0.13650E+00   -0.35446E-01 10125   0.619E+00    0.446E+00
DAV:  42    -0.545578933529E+03    0.71027E-01   -0.57977E-02 10140   0.266E+00    0.469E+00
DAV:  43    -0.545596016714E+03   -0.17083E-01   -0.11255E-02 10155   0.100E+00    0.465E+00
DAV:  44    -0.545680111855E+03   -0.84095E-01   -0.76668E-03 10185   0.194E+00    0.437E+00
DAV:  45    -0.545900157724E+03   -0.22005E+00   -0.73655E-02  9270   0.932E+00    0.339E+00
DAV:  46    -0.546025175874E+03   -0.12502E+00   -0.13126E-01 10185   0.645E+00    0.295E+00
DAV:  47    -0.546123718751E+03   -0.98543E-01   -0.72814E-02 10125   0.548E+00    0.229E+00
DAV:  48    -0.546165512914E+03   -0.41794E-01   -0.70391E-02 10005   0.591E+00    0.176E+00
DAV:  49    -0.546175648171E+03   -0.10135E-01   -0.60738E-02 10170   0.591E+00    0.157E+00
DAV:  50    -0.546176035521E+03   -0.38735E-03   -0.42172E-02 10140   0.326E+00    0.153E+00
DAV:  51    -0.546184464517E+03   -0.84290E-02   -0.34838E-02  9930   0.487E+00    0.127E+00
DAV:  52    -0.546181274042E+03    0.31905E-02   -0.25515E-02 10140   0.247E+00    0.119E+00
DAV:  53    -0.546184744957E+03   -0.34709E-02   -0.85230E-03 10125   0.113E+00    0.113E+00
DAV:  54    -0.546183085886E+03    0.16591E-02   -0.13361E-02 10020   0.241E+00    0.101E+00
DAV:  55    -0.546180118912E+03    0.29670E-02   -0.13908E-02 10155   0.254E+00    0.906E-01
DAV:  56    -0.546176340086E+03    0.37788E-02   -0.14593E-02 10035   0.287E+00    0.802E-01
DAV:  57    -0.546161705282E+03    0.14635E-01   -0.10402E-01  9840   0.109E+01    0.642E-01
DAV:  58    -0.546163337255E+03   -0.16320E-02   -0.69778E-02 10095   0.270E+00    0.630E-01
DAV:  59    -0.546163561723E+03   -0.22447E-03   -0.12978E-02 10185   0.130E+00    0.643E-01
DAV:  60    -0.546163781352E+03   -0.21963E-03   -0.34582E-03  9660   0.124E+00    0.558E-01
DAV:  61    -0.546161754217E+03    0.20271E-02   -0.81801E-03 10170   0.336E+00    0.444E-01
DAV:  62    -0.546157420037E+03    0.43342E-02   -0.19585E-02 10140   0.545E+00    0.294E-01
DAV:  63    -0.546158770417E+03   -0.13504E-02   -0.25726E-02 10035   0.218E+00    0.222E-01
DAV:  64    -0.546159723070E+03   -0.95265E-03   -0.78839E-03 10095   0.964E-01    0.205E-01
DAV:  65    -0.546160275615E+03   -0.55254E-03   -0.20361E-03 10020   0.899E-01    0.170E-01
DAV:  66    -0.546161197933E+03   -0.92232E-03   -0.20304E-03  9720   0.911E-01    0.139E-01
DAV:  67    -0.546161805179E+03   -0.60725E-03   -0.20460E-03  9765   0.108E+00    0.134E-01
DAV:  68    -0.546162638548E+03   -0.83337E-03   -0.19299E-03 10080   0.578E-01    0.121E-01
DAV:  69    -0.546163193882E+03   -0.55533E-03   -0.86647E-04  8805   0.396E-01    0.110E-01
DAV:  70    -0.546163964214E+03   -0.77033E-03   -0.12255E-03  8835   0.531E-01    0.101E-01
DAV:  71    -0.546164732911E+03   -0.76870E-03   -0.16617E-03  9495   0.570E-01    0.967E-02
DAV:  72    -0.546165535398E+03   -0.80249E-03   -0.18891E-03  8850   0.731E-01    0.868E-02
DAV:  73    -0.546165760415E+03   -0.22502E-03   -0.56788E-04  9090   0.193E-01    0.841E-02
DAV:  74    -0.546165842557E+03   -0.82142E-04   -0.11651E-04  6585   0.990E-02    0.843E-02
DAV:  75    -0.546165745333E+03    0.97224E-04   -0.33719E-05  4815   0.978E-02    0.854E-02
DAV:  76    -0.546166457061E+03   -0.71173E-03   -0.12700E-03  8505   0.546E-01    0.873E-02
DAV:  77    -0.546167103061E+03   -0.64600E-03   -0.13443E-03  8535   0.473E-01    0.929E-02
DAV:  78    -0.546167271544E+03   -0.16848E-03   -0.19577E-04  7035   0.143E-01    0.898E-02
DAV:  79    -0.546167819210E+03   -0.54767E-03   -0.79050E-04  7770   0.401E-01    0.881E-02
DAV:  80    -0.546169610066E+03   -0.17909E-02   -0.93093E-03  9435   0.138E+00    0.100E-01
DAV:  81    -0.546171059058E+03   -0.14490E-02   -0.66383E-03  9255   0.983E-01    0.104E-01
DAV:  82    -0.546171765064E+03   -0.70601E-03   -0.17483E-03  9240   0.568E-01    0.934E-02
DAV:  83    -0.546171561333E+03    0.20373E-03   -0.42681E-04  8295   0.318E-01    0.847E-02
DAV:  84    -0.546171897624E+03   -0.33629E-03   -0.28695E-04  6315   0.250E-01    0.829E-02
DAV:  85    -0.546172188374E+03   -0.29075E-03   -0.28715E-04  6885   0.207E-01    0.834E-02
DAV:  86    -0.546172306082E+03   -0.11771E-03   -0.89510E-05  6090   0.946E-02    0.821E-02
DAV:  87    -0.546172683208E+03   -0.37713E-03   -0.43458E-04  6540   0.287E-01    0.847E-02
DAV:  88    -0.546173738903E+03   -0.10557E-02   -0.31677E-03  9195   0.720E-01    0.928E-02
DAV:  89    -0.546173771497E+03   -0.32594E-04   -0.43096E-04  8565   0.887E-02    0.894E-02
DAV:  90    -0.546173814836E+03   -0.43339E-04   -0.34310E-05  5115   0.612E-02    0.893E-02
DAV:  91    -0.546173414000E+03    0.40084E-03   -0.29060E-04  6285   0.275E-01    0.927E-02
DAV:  92    -0.546173325065E+03    0.88935E-04   -0.49888E-05  4860   0.102E-01    0.944E-02
DAV:  93    -0.546173207811E+03    0.11725E-03   -0.92940E-05  5295   0.148E-01    0.954E-02
DAV:  94    -0.546173424828E+03   -0.21702E-03   -0.81613E-05  4500   0.148E-01    0.939E-02
DAV:  95    -0.546173524068E+03   -0.99239E-04   -0.42007E-05  4755   0.954E-02    0.954E-02
DAV:  96    -0.546173594955E+03   -0.70887E-04   -0.13849E-04  6165   0.161E-01    0.109E-01
DAV:  97    -0.546173379313E+03    0.21564E-03   -0.20197E-04  7485   0.204E-01    0.124E-01
DAV:  98    -0.546173059212E+03    0.32010E-03   -0.26094E-04  5580   0.261E-01    0.117E-01
DAV:  99    -0.546173049316E+03    0.98959E-05   -0.81690E-05  6510   0.553E-02
   1 F= -.54617305E+03 E0= -.54617305E+03  d E =-.263535E-46  mag=     4.9995
```

Its density was then held while many empty bands were found on other meshes. ε₂ is the sum of the squared dipoles of all the vertical transitions at each energy, broadened by Gaussians of 0.1 eV, since tetrahedra need too much memory in so large a cell. This treats electrons and holes as independent, so it has no excitons, no local fields and no transitions that need a phonon. These are the optical run's main settings.

```
ENCUT = 600
NBANDS = 486
ISMEAR = 0
SIGMA = 0.1
ISPIN = 2
LDAU = True
LDAUL = -1 2 2 -1 -1
LDAUU = 0.0 2.1 2.3 0.0 0.0
METAGGA = R2SCAN
LUSE_VDW = True
BPARAM = 11.95
CPARAM = 0.0093
ICHARG = 11
LOPTICS = True
OMEGAMAX = 120
NEDOS = 12001
CSHIFT = 1e-06
```

#### Convergence

On the 2×2×1 mesh VASP's real part begins with the static tensor:

```
  frequency dependent      REAL DIELECTRIC FUNCTION (independent particle, no local field effects) density-density
     E(ev)        X           Y           Z
    0.000000    4.406399    4.379866    4.048709
```

On the 3×3×1 mesh VASP's real part begins with the static tensor:

```
  frequency dependent      REAL DIELECTRIC FUNCTION (independent particle, no local field effects) density-density
     E(ev)        X           Y           Z
    0.000000    4.306885    4.289359    4.039229
```

| Mesh | Distinct points | Bands | Complete to (eV) | Least direct gap (eV) | ε₁(0) along x | Along y | Along z | Mean |
| --- | --- | --- | --- | --- | --- | --- | --- | --- |
| 2×2×1 | 4 | 540 | 26.1 | 1.688 | 4.406 | 4.379 | 4.048 | 4.278 |
| 3×3×1 | 5 | 540 | 24.98 | 1.688 | 4.306 | 4.289 | 4.039 | 4.211 |

A run is complete up to its top band's lowest level, measured from the valence top. VASP rounds the number of bands up to suit its processors, so two meshes can have unlike numbers. The finer mesh is the one used from here on. As a check, the static limit was also summed directly from the dipoles at the mesh's points, as ε = 1 + (8π e²/V) Σ w r²/ΔE, where r² is the squared dipole as a mean over x, y and z, with e² = 14.400 eV Å, V = 992.11 Å³ and w each point's weight with its spins. That gives 4.211, against 4.212 from VASP. Up to 22 eV, where both runs are complete, this sum is 4.224 on the coarser mesh and 4.158 on the finer. The table shows how this sum and the oscillator strengths build up with the transitions' energy.

| Up to (eV) | ε₁(0) so far | Electrons' worth of strength |
| --- | --- | --- |
| 2 | 1.007 | 0.02 |
| 3 | 1.027 | 0.12 |
| 4 | 1.173 | 1.46 |
| 5 | 1.426 | 5.16 |
| 6 | 1.712 | 11.43 |
| 7 | 2.014 | 20.67 |
| 8 | 2.460 | 38.76 |
| 9 | 2.842 | 58.55 |
| 10 | 3.181 | 80.61 |
| 12 | 3.675 | 122.97 |
| 14 | 3.918 | 151.90 |
| 16 | 4.029 | 169.53 |
| 18 | 4.088 | 181.79 |
| 20 | 4.130 | 192.62 |
| 22 | 4.158 | 201.32 |
| 24 | 4.177 | 208.68 |
| 26 | 4.190 | 214.44 |
| 28 | 4.199 | 219.03 |
| 30 | 4.203 | 221.38 |
| all | 4.211 | 239.99 |

A complete set of bands would give about the cell's 411 electrons, so 171 are missing, all in transitions above 24.98 eV. One electron's strength at the energy ΔE adds (4π e² ħ²/mV)/ΔE² = 1.39 eV²/ΔE² to the static permittivity. So the permittivity here is too low, by at most 171 × 1.39/24.98² = 0.38, and by less as far as those transitions lie higher.

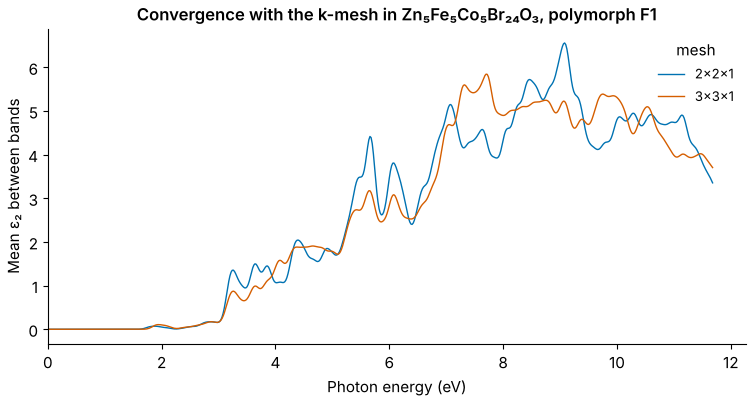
Ordering F1-1 (P1). The mean ε₂ of transitions between bands on each k-mesh, as calculated, with no shift and no further smoothing.

#### The gap

The band edges were sought on the finer mesh and in a further run at the held density, at Γ and at the points where the band edges lay without a U. These are VASP's levels in eV round the gap, where the edges and the least direct gap lie.

```
 spin component 2
 k-point     1 :       0.0000    0.0000    0.0000
  band No.  band energies     occupation
    202       1.9076      1.00000
    203       2.0376      1.00000
    204       3.7253      0.00000
    205       3.7292      0.00000
```

So r²SCAN+rVV10+U has the valence top at Γ, spin 2 and the conduction bottom at Γ, spin 2, and its gap is 3.7253 − 2.0376 = 1.688 eV. The least direct gap is 1.688 eV, at Γ, spin 2.

A semilocal functional tends to make gaps too narrow, so the levels were calculated again in the hybrid HSE06, with no U. A gap needs fewer k-points than a spectrum does. It was run at 500 eV on a 2×2×1 mesh, with the points where the band edges lay without a U added at no weight where the mesh lacks them. r²SCAN+U was run first with the same settings and no rVV10, to give the starting orbitals and a gap to compare with.

```
 spin component 1
 k-point     1 :       0.0000    0.0000    0.0000
  band No.  band energies     occupation
    207       1.8144      1.00000
    208       1.9083      1.00000
    209       3.8459      0.00000
    210       4.2554      0.00000
 k-point     2 :       0.5000    0.0000    0.0000
  band No.  band energies     occupation
    207       1.8846      1.00000
    208       1.8874      1.00000
    209       3.7412      0.00000
    210       4.3067      0.00000
 k-point     3 :       0.0000    0.5000    0.0000
  band No.  band energies     occupation
    207       1.8401      1.00000
    208       1.8777      1.00000
    209       3.8268      0.00000
    210       4.3394      0.00000
 k-point     4 :       0.5000    0.5000    0.0000
  band No.  band energies     occupation
    207       1.8060      1.00000
    208       1.8947      1.00000
    209       3.9232      0.00000
    210       4.3513      0.00000
 k-point     5 :       0.0000    0.3333    0.0000
  band No.  band energies     occupation
    207       1.8611      1.00000
    208       1.8646      1.00000
    209       3.8555      0.00000
    210       4.3159      0.00000
 spin component 2
 k-point     1 :       0.0000    0.0000    0.0000
  band No.  band energies     occupation
    202       1.8693      1.00000
    203       2.0506      1.00000
    204       3.7485      0.00000
    205       3.7513      0.00000
 k-point     2 :       0.5000    0.0000    0.0000
  band No.  band energies     occupation
    202       1.8448      1.00000
    203       1.8643      1.00000
    204       3.8018      0.00000
    205       3.9123      0.00000
 k-point     3 :       0.0000    0.5000    0.0000
  band No.  band energies     occupation
    202       1.7855      1.00000
    203       1.9211      1.00000
    204       3.8035      0.00000
    205       3.9107      0.00000
 k-point     4 :       0.5000    0.5000    0.0000
  band No.  band energies     occupation
    202       1.9774      1.00000
    203       2.0250      1.00000
    204       3.8013      0.00000
    205       3.8352      0.00000
 k-point     5 :       0.0000    0.3333    0.0000
  band No.  band energies     occupation
    202       1.8440      1.00000
    203       1.9463      1.00000
    204       3.7956      0.00000
    205       3.8558      0.00000
```

Its gap is 3.7412 − 2.0506 = 1.691 eV, and its least direct gap among these few points 1.698 eV. The hybrid then took these settings and cycles.

```
ENCUT = 500
NBANDS = 240
ISPIN = 2
GGA = PE
LHFCALC = True
HFSCREEN = 0.20787
PRECFOCK = Fast
```

```
       N       E                     dE             d eps       ncg     rms          rms(c)
DAV:   1    -0.230214802066E+03   -0.23021E+03   -0.51506E+00  8520   0.358E+01    0.134E+00
DAV:   2    -0.230290635158E+03   -0.75833E-01   -0.79544E-01  8880   0.656E+00    0.949E-01
DAV:   3    -0.230283607868E+03    0.70273E-02   -0.55507E-02  9480   0.352E+00    0.644E-01
DAV:   4    -0.230279804168E+03    0.38037E-02   -0.14143E-02  8520   0.131E+00    0.470E-01
DAV:   5    -0.230278489618E+03    0.13146E-02   -0.55566E-03  6780   0.754E-01    0.356E-01
DAV:   6    -0.230278050388E+03    0.43923E-03   -0.17548E-03  4920   0.481E-01    0.279E-01
DAV:   7    -0.230277761695E+03    0.28869E-03   -0.93438E-04  4200   0.396E-01
   1 F= -.23027776E+03 E0= -.23027776E+03  d E =-.792495E-13  mag=     5.0000
```

These are its levels at every point that was run.

```
 spin component 1
 k-point     1 :       0.0000    0.0000    0.0000
  band No.  band energies     occupation
    207       1.0666      1.00000
    208       1.0802      1.00000
    209       4.2880      0.00000
    210       4.5177      0.00000
 k-point     2 :       0.5000    0.0000    0.0000
  band No.  band energies     occupation
    207       1.0396      1.00000
    208       1.0872      1.00000
    209       4.1373      0.00000
    210       4.7569      0.00000
 k-point     3 :       0.0000    0.5000    0.0000
  band No.  band energies     occupation
    207       1.0255      1.00000
    208       1.0280      1.00000
    209       4.2431      0.00000
    210       4.7788      0.00000
 k-point     4 :       0.5000    0.5000    0.0000
  band No.  band energies     occupation
    207       0.9519      1.00000
    208       1.0507      1.00000
    209       4.3718      0.00000
    210       4.7992      0.00000
 k-point     5 :       0.0000    0.3333    0.0000
  band No.  band energies     occupation
    207       1.0154      1.00000
    208       1.0404      1.00000
    209       4.2886      0.00000
    210       4.7525      0.00000
 spin component 2
 k-point     1 :       0.0000    0.0000    0.0000
  band No.  band energies     occupation
    202       1.0436      1.00000
    203       1.2227      1.00000
    204       4.1633      0.00000
    205       4.1976      0.00000
 k-point     2 :       0.5000    0.0000    0.0000
  band No.  band energies     occupation
    202       1.0050      1.00000
    203       1.0348      1.00000
    204       4.2403      0.00000
    205       4.3714      0.00000
 k-point     3 :       0.0000    0.5000    0.0000
  band No.  band energies     occupation
    202       0.9507      1.00000
    203       1.0851      1.00000
    204       4.2421      0.00000
    205       4.3697      0.00000
 k-point     4 :       0.5000    0.5000    0.0000
  band No.  band energies     occupation
    202       1.2059      1.00000
    203       1.2130      1.00000
    204       4.2270      0.00000
    205       4.2396      0.00000
 k-point     5 :       0.0000    0.3333    0.0000
  band No.  band energies     occupation
    202       1.0210      1.00000
    203       1.1131      1.00000
    204       4.2372      0.00000
    205       4.3082      0.00000
```

The valence top lies at Γ in spin 2 and the conduction bottom at (0.5, 0, 0) in spin 1, so the gap is 4.1373 − 1.2227 = 2.915 eV. Among these points the least direct gap is 2.941 eV, at Γ. At the same settings the hybrid thus changes the gap by +1.224 eV. Those settings, with no rVV10, a lower cutoff and fewer points, take the gap from r²SCAN+rVV10+U's 1.688 to 1.691 eV, which no error bar here covers. Against the gap of the spectrum's own bands, HSE06's lies 2.9146 − 1.6877 = 1.2269 eV higher. Moving all their empty levels up by that puts their least direct gap at 1.688 + 1.227 = 2.91 eV.

These are the gaps within each spin, from the levels of those two runs.

| Spin | r²SCAN+U (eV) | HSE06 (eV) | Change |
| --- | --- | --- | --- |
| 1 | 1.833 | 3.050 | +1.217 |
| 2 | 1.698 | 2.941 | +1.243 |

For an error bar both were run again on a 1×1×1 mesh. First r²SCAN+U, then HSE06:

```
 spin component 2
 k-point     2 :       0.0000    0.3333    0.0000
  band No.  band energies     occupation
    202       1.8813      1.00000
    203       2.0448      1.00000
    204       3.6398      0.00000
    205       3.7076      0.00000
 spin component 2
 k-point     1 :       0.0000    0.0000    0.0000
  band No.  band energies     occupation
    202       1.8678      1.00000
    203       2.0063      1.00000
    204       3.5848      0.00000
    205       3.7123      0.00000
```

```
 spin component 2
 k-point     2 :       0.0000    0.3333    0.0000
  band No.  band energies     occupation
    202       1.0434      1.00000
    203       1.2165      0.99988
    204       4.1250      0.00000
    205       4.1796      0.00000
 spin component 2
 k-point     1 :       0.0000    0.0000    0.0000
  band No.  band energies     occupation
    202       0.9904      1.00000
    203       1.1250      1.00000
    204       4.0868      0.00000
    205       4.2344      0.00000
```

Here the gaps are 3.5848 − 2.0448 = 1.540 eV and 4.0868 − 1.2165 = 2.870 eV, so the hybrid's change is +1.330 eV. HSE06's gaps on the two meshes differ by |2.9146 − 2.8703| = 0.0443 eV.

Heavy atoms' orbitals make up part of the band edges, but the run with spin–orbit coupling gave no result, because it ran out of time.

#### Which transitions are allowed

A transition's oscillator strength along an axis is f = ΔE |r|² / (ħ²/2m), with r the dipole between its two states, read from VASP's file WAVEDER. It is added up over degenerate levels, for one spin. ħ²/2m is 3.810 eV Å². Here and below, physical constants are CODATA's. V1 is the highest filled band and C1 the lowest empty one. Here a transition counts as allowed if f reaches 0.05 along some axis, as forbidden if it stays under 0.001, and as weak in between. These are the lowest at the points of the further run, among those from at most the 11 highest filled bands to at most the 7 lowest empty ones, with r²SCAN+rVV10+U's own energies.

At Γ:

| ΔE (eV) | Spin | From | To | r² along x, y, z (Å²) | f along x | f along y | f along z | Kind |
| --- | --- | --- | --- | --- | --- | --- | --- | --- |
| 1.688 | 2 | V1 (Fe d 94%) | C1 (Co d 95%) | 0.0000, 0.0000, 0.0000 | 0.0000 | 0.0000 | 0.0000 | forbidden |
| 1.692 | 2 | V1 (Fe d 94%) | C2 (Co d 97%) | 0.0000, 0.0000, 0.0000 | 0.0000 | 0.0000 | 0.0000 | forbidden |
| 1.694 | 2 | V1 (Fe d 94%) | C3 (Co d 98%) | 0.0000, 0.0000, 0.0000 | 0.0000 | 0.0000 | 0.0000 | forbidden |
| 1.818 | 2 | V2 (Fe d 90%) | C1 (Co d 95%) | 0.0000, 0.0000, 0.0000 | 0.0000 | 0.0000 | 0.0000 | forbidden |
| 1.822 | 2 | V2 (Fe d 90%) | C2 (Co d 97%) | 0.0000, 0.0000, 0.0000 | 0.0000 | 0.0000 | 0.0000 | forbidden |
| 1.824 | 2 | V2 (Fe d 90%) | C3 (Co d 98%) | 0.0000, 0.0000, 0.0000 | 0.0000 | 0.0000 | 0.0000 | forbidden |
| 1.910 | 2 | V1 (Fe d 94%) | C4 (Co d 96%) | 0.0419, 0.0017, 0.0000 | 0.0210 | 0.0009 | 0.0000 | weak |
| 1.927 | 1 | V1 (Fe d 94%) | C1 (Co d 97%) | 0.0030, 0.0232, 0.0000 | 0.0015 | 0.0117 | 0.0000 | weak |
| 2.029 | 1 | V2 (Fe d 92%) | C1 (Co d 97%) | 0.0000, 0.0000, 0.0001 | 0.0000 | 0.0000 | 0.0000 | forbidden |
| 2.040 | 2 | V2 (Fe d 90%) | C4 (Co d 96%) | 0.0001, 0.0017, 0.0000 | 0.0001 | 0.0009 | 0.0000 | forbidden |
| 2.079 | 1 | V3 (Fe d 91%) | C1 (Co d 97%) | 0.0009, 0.0005, 0.0000 | 0.0005 | 0.0003 | 0.0000 | forbidden |
| 2.145 | 2 | V1 (Fe d 94%) | C5 (Zn s 33%, Br p 30%, O s 12% and Br s 12%) | 0.0033, 0.0016, 0.0009 | 0.0019 | 0.0009 | 0.0005 | weak |

At (0, 0.333, 0):

| ΔE (eV) | Spin | From | To | r² along x, y, z (Å²) | f along x | f along y | f along z | Kind |
| --- | --- | --- | --- | --- | --- | --- | --- | --- |
| 1.748 | 2 | V1 (Fe d 91%) | C1 (Co d 98%) | 0.0000, 0.0000, 0.0000 | 0.0000 | 0.0000 | 0.0000 | forbidden |
| 1.805 | 2 | V1 (Fe d 91%) | C2 (Co d 97%) | 0.0000, 0.0000, 0.0000 | 0.0000 | 0.0000 | 0.0000 | forbidden |
| 1.808 | 2 | V2 (Fe d 89%) | C1 (Co d 98%) | 0.0000, 0.0000, 0.0000 | 0.0000 | 0.0000 | 0.0000 | forbidden |
| 1.852 | 2 | V1 (Fe d 91%) | C3 (Co d 73% and Fe d 22%) | 0.0743, 0.0032, 0.0003 | 0.0361 | 0.0015 | 0.0001 | weak |
| 1.854 | 2 | V1 (Fe d 91%) | C4 (Co d 91%) | 0.0099, 0.0004, 0.0000 | 0.0048 | 0.0002 | 0.0000 | weak |
| 1.865 | 2 | V2 (Fe d 89%) | C2 (Co d 97%) | 0.0000, 0.0000, 0.0000 | 0.0000 | 0.0000 | 0.0000 | forbidden |
| 1.912 | 2 | V2 (Fe d 89%) | C3 (Co d 73% and Fe d 22%) | 0.0515, 0.0022, 0.0005 | 0.0258 | 0.0011 | 0.0002 | weak |
| 1.914 | 2 | V2 (Fe d 89%) | C4 (Co d 91%) | 0.0073, 0.0003, 0.0001 | 0.0037 | 0.0001 | 0.0001 | weak |
| 2.053 | 1 | V1 (Fe d 91%) | C1 (Co d 92%) | 0.0000, 0.0000, 0.0000 | 0.0000 | 0.0000 | 0.0000 | forbidden |
| 2.082 | 1 | V2 (Fe d 95%) | C1 (Co d 92%) | 0.0045, 0.0008, 0.0000 | 0.0024 | 0.0004 | 0.0000 | weak |
| 2.210 | 1 | V3 (Fe d 91%) | C1 (Co d 92%) | 0.0039, 0.0375, 0.0001 | 0.0022 | 0.0218 | 0.0000 | weak |
| 2.353 | 2 | V1 (Fe d 91%) | C5 (Co d 86%) | 0.0003, 0.0000, 0.0004 | 0.0002 | 0.0000 | 0.0003 | forbidden |

The lowest transition, at Γ, goes from Fe d 94% to Co d 95%. It is forbidden. None of the transitions listed is allowed.

#### The spectrum

These are rows of VASP's imaginary part, every 0.1 eV and then every 0.5, on the 3×3×1 mesh, from just under the gap, before any shift.

```
  frequency dependent IMAGINARY DIELECTRIC FUNCTION (independent particle, no local field effects) density-density
     E(ev)      X         Y         Z
    1.400000    0.000000    0.000000    0.000000
    1.500000    0.000000    0.000000    0.000000
    1.600000    0.000113    0.000017    0.000003
    1.700000    0.006901    0.002050    0.000043
    1.800000    0.067576    0.043733    0.000411
    1.900000    0.135450    0.157396    0.001542
    2.000000    0.126607    0.151513    0.004062
    2.100000    0.119276    0.099603    0.004960
    2.200000    0.040761    0.052041    0.002215
    2.300000    0.032382    0.025705    0.005356
    2.400000    0.070922    0.045847    0.013434
    2.500000    0.094840    0.060597    0.014204
    2.600000    0.146827    0.083889    0.024251
    2.700000    0.159223    0.112280    0.061667
    2.800000    0.166791    0.161984    0.126304
    2.900000    0.175809    0.158531    0.180275
    3.000000    0.161687    0.164308    0.177847
    3.100000    0.399639    0.555080    0.193362
    3.200000    0.965715    1.147039    0.254541
    3.300000    1.126851    1.018639    0.348059
    3.400000    0.692659    0.779129    0.541305
    3.500000    0.586174    0.822228    0.661296
    3.600000    1.050518    1.042972    0.728716
    3.700000    1.197533    0.949494    0.702333
    3.800000    1.319488    0.888563    0.819384
    3.900000    1.320405    1.068554    1.110194
    4.000000    1.403850    1.322330    1.584401
    4.100000    1.514019    1.483328    1.702894
    4.200000    1.480110    1.725622    1.401512
    4.300000    1.801703    2.084334    1.552871
    4.400000    1.867765    1.976651    1.780363
    4.500000    1.913661    1.846965    1.871277
    4.600000    2.043847    1.941467    1.691613
    4.700000    2.109849    2.166294    1.421669
    4.800000    2.079048    2.252689    1.287002
    4.900000    2.066701    1.997264    1.325289
    5.000000    2.112019    1.828911    1.420073
    5.100000    2.029685    1.811366    1.344021
    5.200000    2.199362    2.238622    1.585096
    5.300000    2.485987    2.770039    2.200331
    5.400000    2.703272    2.751337    2.773828
    5.500000    2.784723    2.861268    2.548841
    5.600000    3.399450    3.450907    2.375662
    5.700000    3.613257    3.332881    2.220505
    5.800000    2.766416    2.649721    2.227091
    5.900000    2.483649    2.532646    2.410283
    6.000000    3.169806    3.120390    2.208097
    6.100000    3.530187    3.535497    2.143752
    6.200000    3.064124    3.059332    2.010973
    6.300000    2.882151    2.747625    2.009349
    6.400000    2.919813    2.539727    2.151828
    6.500000    2.984934    2.768814    2.296183
    6.600000    3.299373    3.042671    2.300877
    6.700000    3.433705    3.240814    2.567863
    6.800000    3.372051    3.481080    3.382284
    6.900000    3.745463    3.968622    4.148363
    7.000000    4.917605    4.698147    4.165971
    7.100000    5.027977    5.033658    3.964558
    7.200000    5.472461    5.583034    4.047952
    7.300000    6.244069    5.818531    4.608198
    7.400000    5.787547    5.515026    5.090996
    7.500000    5.638987    5.706050    4.918867
    7.600000    6.031279    5.894761    4.747295
    7.700000    6.555731    6.214825    4.766471
    7.800000    6.208443    5.697118    4.351788
    7.900000    5.599580    5.536799    3.748577
    8.000000    5.487495    5.561223    3.659566
    8.100000    5.356160    5.792287    3.785332
    8.200000    5.129303    5.724331    4.151216
    8.300000    4.913870    5.202523    5.086381
    8.400000    4.631176    4.691310    6.004771
    8.500000    4.594724    4.613021    6.312691
    8.600000    4.641249    4.597367    6.378088
    8.700000    4.555264    4.585501    6.576301
    8.800000    4.403218    4.543753    6.698485
    8.900000    4.451880    4.741086    5.731140
    9.000000    4.739032    5.088014    5.449059
    9.100000    4.915167    4.962841    5.671756
    9.200000    4.428894    4.354960    5.415165
    9.300000    4.442099    4.425468    5.168259
    9.400000    4.590156    4.724576    5.101262
    9.500000    4.470756    4.668778    4.860042
    9.600000    4.934709    4.924739    5.032435
    9.700000    5.565362    5.527385    4.944395
    9.800000    5.666080    5.425624    4.996816
    9.900000    5.381826    5.193388    5.417198
   10.000000    5.017200    4.957957    5.999490
   10.100000    4.699764    4.673373    5.991941
   10.200000    4.468199    4.453847    5.207134
   10.300000    4.545539    4.460196    4.457797
   10.400000    4.918035    4.835235    4.636966
   10.500000    5.209471    5.229684    4.765644
   10.600000    5.093393    5.180341    4.702988
   10.700000    4.736674    4.571387    4.497713
   10.800000    4.510340    4.356308    4.290687
   10.900000    4.194990    4.276882    4.103448
   11.000000    4.060819    4.081775    3.830760
   11.100000    4.086919    4.094225    3.747990
   11.200000    4.031362    4.033322    3.932669
   11.300000    3.903685    3.813300    4.075981
   11.400000    4.027003    3.868676    4.052879
   11.500000    4.013755    3.889621    4.137828
   11.600000    3.741068    3.660688    4.100067
   12.000000    3.094049    3.077559    3.358770
   12.500000    3.093703    3.099544    3.746702
   13.000000    2.426866    2.497864    2.265354
   13.500000    1.819401    1.882076    1.850057
   14.000000    1.807833    1.769321    1.630020
   14.500000    1.402551    1.416121    1.484115
   15.000000    1.202304    1.224179    1.509463
   15.500000    1.163313    1.182054    1.103602
   16.000000    0.921678    0.965599    0.950302
   16.500000    0.818457    0.819314    0.778223
   17.000000    0.752468    0.777948    0.802757
   17.500000    0.669332    0.686627    0.821969
   18.000000    0.718583    0.746362    0.793240
   18.500000    0.667612    0.692400    0.695320
   19.000000    0.587019    0.592732    0.675963
   19.500000    0.548134    0.556909    0.544715
   20.000000    0.516227    0.517783    0.487815
   20.500000    0.453549    0.458741    0.449934
   21.000000    0.438148    0.452920    0.441607
   21.500000    0.442659    0.439303    0.414937
   22.000000    0.486959    0.486819    0.417444
   22.500000    0.373064    0.373414    0.376792
   23.000000    0.349508    0.363908    0.331750
   23.500000    0.308257    0.305159    0.325809
```

Every transition under 30 eV was moved up by the 1.227 eV that brings the gap to HSE06's, with its dipole kept, and ε₁ was found again. That takes the mean static permittivity from 4.21 to 3.77, with principal values from 3.64 to 3.86.

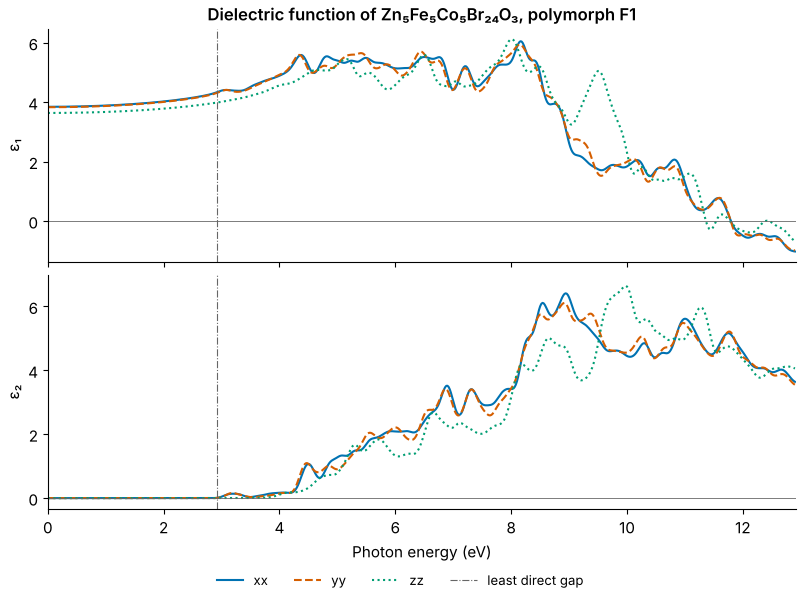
Ordering F1-1 (P1). The real (top) and imaginary (bottom) diagonal parts of the dielectric tensor from independent transitions in r²SCAN+rVV10+U, moved up by 1.23 eV to HSE06's gap, smoothed by 0.05 eV.

The table gives the tensor that results, in the axes above, each value as a mean over 0.02 eV. The complex index is n + ik = √ε, the absorption coefficient is α = 4πk/λ, and the reflectance face on is |(√ε − 1)/(√ε + 1)|². In the table n, k and α are those of the mean of the tensor's diagonal, and R is the mean over its three principal polarisations.

| Energy (eV) | ε₁ xx | ε₁ yy | ε₁ zz | ε₁ xy | ε₁ xz | ε₁ yz | ε₂ xx | ε₂ yy | ε₂ zz | ε₂ xy | ε₂ xz | ε₂ yz | n | k | α (1/µm) | R (%) |
| --- | --- | --- | --- | --- | --- | --- | --- | --- | --- | --- | --- | --- | --- | --- | --- | --- |
| 0.0 | 3.84 | 3.83 | 3.64 | 0.02 | -0.01 | 0.01 | 0.00 | 0.00 | 0.00 | 0.00 | 0.00 | 0.00 | 1.942 | 0.000 | 0.00 | 10.2 |
| 0.5 | 3.85 | 3.84 | 3.65 | 0.02 | -0.01 | 0.01 | 0.00 | 0.00 | 0.00 | 0.00 | 0.00 | 0.00 | 1.944 | 0.000 | 0.00 | 10.3 |
| 1.0 | 3.89 | 3.87 | 3.67 | 0.02 | -0.01 | 0.01 | 0.00 | 0.00 | 0.00 | 0.00 | 0.00 | 0.00 | 1.952 | 0.000 | 0.00 | 10.4 |
| 1.5 | 3.94 | 3.93 | 3.72 | 0.02 | -0.01 | 0.01 | 0.00 | 0.00 | 0.00 | 0.00 | 0.00 | 0.00 | 1.965 | 0.000 | 0.00 | 10.6 |
| 2.0 | 4.02 | 4.01 | 3.78 | 0.02 | -0.01 | 0.01 | 0.00 | 0.00 | 0.00 | 0.00 | 0.00 | 0.00 | 1.984 | 0.000 | 0.00 | 10.9 |
| 2.1 | 4.05 | 4.03 | 3.80 | 0.02 | -0.01 | 0.01 | 0.00 | 0.00 | 0.00 | 0.00 | 0.00 | 0.00 | 1.989 | 0.000 | 0.00 | 11.0 |
| 2.2 | 4.07 | 4.05 | 3.82 | 0.02 | -0.01 | 0.01 | 0.00 | 0.00 | 0.00 | 0.00 | 0.00 | 0.00 | 1.995 | 0.000 | 0.00 | 11.0 |
| 2.3 | 4.09 | 4.08 | 3.83 | 0.02 | -0.01 | 0.01 | 0.00 | 0.00 | 0.00 | 0.00 | 0.00 | 0.00 | 2.000 | 0.000 | 0.00 | 11.1 |
| 2.4 | 4.12 | 4.10 | 3.85 | 0.02 | -0.01 | 0.01 | 0.00 | 0.00 | 0.00 | 0.00 | 0.00 | 0.00 | 2.006 | 0.000 | 0.00 | 11.2 |
| 2.5 | 4.15 | 4.13 | 3.88 | 0.02 | -0.01 | 0.01 | 0.00 | 0.00 | 0.00 | 0.00 | 0.00 | 0.00 | 2.013 | 0.000 | 0.00 | 11.3 |
| 2.6 | 4.18 | 4.16 | 3.90 | 0.02 | -0.01 | 0.01 | 0.00 | 0.00 | 0.00 | 0.00 | 0.00 | 0.00 | 2.020 | 0.000 | 0.00 | 11.4 |
| 2.7 | 4.22 | 4.20 | 3.92 | 0.02 | -0.01 | 0.01 | 0.00 | 0.00 | 0.00 | 0.00 | 0.00 | 0.00 | 2.028 | 0.000 | 0.00 | 11.5 |
| 2.8 | 4.26 | 4.24 | 3.95 | 0.02 | -0.01 | 0.01 | 0.00 | 0.00 | 0.00 | 0.00 | 0.00 | 0.00 | 2.038 | 0.000 | 0.00 | 11.7 |
| 2.9 | 4.32 | 4.29 | 3.98 | 0.02 | -0.01 | 0.01 | 0.00 | 0.00 | 0.00 | 0.00 | 0.00 | 0.00 | 2.049 | 0.000 | 0.00 | 11.8 |
| 3.0 | 4.40 | 4.38 | 4.01 | 0.01 | -0.02 | 0.01 | 0.04 | 0.02 | 0.00 | -0.01 | 0.00 | 0.00 | 2.065 | 0.005 | 0.14 | 12.1 |
| 3.1 | 4.42 | 4.43 | 4.05 | 0.00 | -0.02 | 0.01 | 0.13 | 0.13 | 0.00 | -0.03 | -0.01 | 0.00 | 2.073 | 0.020 | 0.64 | 12.2 |
| 3.2 | 4.39 | 4.36 | 4.08 | 0.02 | -0.01 | 0.01 | 0.14 | 0.17 | 0.00 | -0.06 | -0.01 | 0.00 | 2.068 | 0.025 | 0.82 | 12.1 |
| 3.3 | 4.38 | 4.34 | 4.12 | 0.06 | -0.01 | 0.01 | 0.13 | 0.12 | 0.01 | -0.04 | -0.01 | -0.01 | 2.069 | 0.020 | 0.68 | 12.1 |
| 3.4 | 4.40 | 4.39 | 4.16 | 0.07 | -0.01 | 0.02 | 0.06 | 0.06 | 0.00 | -0.01 | 0.00 | 0.00 | 2.078 | 0.010 | 0.34 | 12.3 |
| 3.5 | 4.52 | 4.47 | 4.21 | 0.05 | -0.01 | 0.02 | 0.02 | 0.03 | 0.00 | 0.00 | 0.00 | 0.00 | 2.098 | 0.004 | 0.15 | 12.6 |
| 3.6 | 4.61 | 4.57 | 4.27 | 0.04 | -0.01 | 0.02 | 0.06 | 0.04 | 0.01 | 0.01 | -0.01 | 0.01 | 2.117 | 0.009 | 0.32 | 12.8 |
| 3.7 | 4.69 | 4.65 | 4.32 | 0.04 | -0.01 | 0.02 | 0.08 | 0.06 | 0.01 | 0.00 | -0.01 | 0.01 | 2.134 | 0.012 | 0.46 | 13.1 |
| 3.8 | 4.76 | 4.74 | 4.40 | 0.04 | -0.01 | 0.02 | 0.13 | 0.08 | 0.02 | 0.00 | -0.01 | 0.01 | 2.152 | 0.018 | 0.68 | 13.4 |
| 3.9 | 4.81 | 4.83 | 4.49 | 0.03 | -0.01 | 0.01 | 0.16 | 0.10 | 0.05 | 0.00 | -0.01 | 0.01 | 2.170 | 0.024 | 0.93 | 13.6 |
| 4.0 | 4.89 | 4.93 | 4.57 | 0.02 | 0.01 | 0.01 | 0.17 | 0.15 | 0.11 | -0.01 | -0.01 | 0.00 | 2.190 | 0.032 | 1.31 | 13.9 |
| 4.1 | 4.98 | 5.01 | 4.61 | 0.02 | 0.00 | 0.02 | 0.18 | 0.17 | 0.17 | -0.01 | 0.01 | 0.00 | 2.206 | 0.039 | 1.63 | 14.2 |
| 4.2 | 5.15 | 5.22 | 4.64 | 0.00 | -0.03 | 0.02 | 0.15 | 0.14 | 0.18 | -0.01 | 0.01 | 0.00 | 2.237 | 0.035 | 1.51 | 14.6 |
| 4.3 | 5.50 | 5.60 | 4.73 | -0.05 | -0.04 | 0.02 | 0.27 | 0.39 | 0.18 | -0.09 | -0.03 | 0.02 | 2.298 | 0.061 | 2.67 | 15.5 |
| 4.4 | 5.64 | 5.56 | 4.86 | 0.11 | 0.03 | -0.02 | 0.82 | 1.02 | 0.23 | -0.23 | -0.09 | 0.02 | 2.319 | 0.149 | 6.63 | 16.0 |
| 4.5 | 5.21 | 5.03 | 4.98 | 0.25 | 0.14 | 0.00 | 1.16 | 1.13 | 0.31 | -0.03 | 0.01 | -0.05 | 2.261 | 0.192 | 8.74 | 15.3 |
| 4.6 | 4.89 | 4.98 | 5.10 | 0.14 | 0.04 | 0.05 | 0.83 | 0.82 | 0.48 | 0.03 | 0.16 | -0.03 | 2.239 | 0.159 | 7.41 | 14.9 |
| 4.7 | 5.26 | 5.16 | 5.07 | 0.17 | -0.10 | 0.06 | 0.55 | 0.80 | 0.65 | 0.00 | 0.11 | -0.02 | 2.278 | 0.146 | 6.95 | 15.4 |
| 4.8 | 5.61 | 5.26 | 5.07 | 0.23 | -0.14 | 0.09 | 0.91 | 0.99 | 0.71 | 0.15 | 0.01 | 0.02 | 2.313 | 0.189 | 9.18 | 16.0 |
| 4.9 | 5.44 | 5.10 | 5.07 | -0.02 | -0.05 | 0.06 | 1.20 | 1.00 | 0.72 | 0.24 | -0.06 | 0.05 | 2.291 | 0.213 | 10.58 | 15.8 |
| 5.0 | 5.43 | 5.28 | 5.28 | -0.10 | -0.03 | 0.04 | 1.27 | 0.86 | 0.76 | -0.02 | -0.03 | 0.05 | 2.318 | 0.208 | 10.55 | 16.1 |
| 5.1 | 5.29 | 5.50 | 5.43 | 0.09 | 0.02 | 0.04 | 1.35 | 1.02 | 1.02 | -0.06 | -0.01 | 0.04 | 2.337 | 0.242 | 12.52 | 16.5 |
| 5.2 | 5.40 | 5.61 | 5.48 | 0.11 | -0.06 | 0.03 | 1.32 | 1.24 | 1.42 | 0.06 | 0.06 | 0.06 | 2.361 | 0.281 | 14.80 | 17.0 |
| 5.3 | 5.36 | 5.58 | 5.05 | 0.03 | -0.11 | 0.00 | 1.53 | 1.44 | 1.76 | 0.05 | -0.04 | 0.08 | 2.334 | 0.338 | 18.15 | 16.9 |
| 5.4 | 5.38 | 5.68 | 4.82 | 0.07 | -0.04 | -0.05 | 1.46 | 1.62 | 1.47 | 0.01 | -0.05 | 0.02 | 2.324 | 0.325 | 17.81 | 16.6 |
| 5.5 | 5.54 | 5.55 | 5.01 | 0.08 | -0.04 | 0.01 | 1.71 | 2.03 | 1.49 | 0.05 | -0.03 | -0.02 | 2.346 | 0.372 | 20.71 | 17.2 |
| 5.6 | 5.35 | 5.17 | 4.97 | 0.02 | -0.08 | 0.04 | 1.88 | 2.04 | 1.72 | 0.05 | -0.03 | 0.02 | 2.309 | 0.408 | 23.14 | 16.9 |
| 5.7 | 5.33 | 5.12 | 4.75 | 0.06 | -0.09 | 0.02 | 1.90 | 1.88 | 1.87 | -0.02 | -0.15 | 0.03 | 2.288 | 0.411 | 23.73 | 16.6 |
| 5.8 | 5.31 | 5.27 | 4.46 | 0.11 | 0.08 | 0.04 | 2.02 | 1.89 | 1.76 | -0.01 | -0.14 | 0.01 | 2.277 | 0.415 | 24.37 | 16.5 |
| 5.9 | 5.20 | 5.27 | 4.41 | 0.16 | 0.05 | 0.05 | 2.11 | 2.12 | 1.49 | 0.05 | -0.03 | 0.03 | 2.266 | 0.420 | 25.14 | 16.4 |
| 6.0 | 5.13 | 5.08 | 4.57 | 0.09 | 0.02 | 0.05 | 2.08 | 2.25 | 1.31 | 0.12 | -0.05 | 0.05 | 2.259 | 0.416 | 25.33 | 16.3 |
| 6.1 | 5.14 | 4.84 | 4.79 | 0.05 | 0.04 | 0.06 | 2.07 | 2.09 | 1.31 | 0.08 | -0.09 | 0.03 | 2.256 | 0.404 | 25.01 | 16.2 |
| 6.2 | 5.15 | 4.99 | 4.92 | 0.08 | 0.10 | 0.09 | 2.12 | 1.85 | 1.40 | 0.07 | -0.06 | 0.09 | 2.274 | 0.394 | 24.73 | 16.4 |
| 6.3 | 5.18 | 5.29 | 5.01 | 0.08 | 0.08 | 0.06 | 2.04 | 1.78 | 1.36 | 0.12 | 0.00 | 0.14 | 2.302 | 0.375 | 23.93 | 16.6 |
| 6.4 | 5.45 | 5.72 | 5.42 | -0.03 | 0.07 | 0.00 | 2.12 | 2.07 | 1.47 | 0.12 | -0.01 | 0.17 | 2.385 | 0.395 | 25.64 | 17.9 |
| 6.5 | 5.54 | 5.65 | 5.66 | -0.01 | 0.10 | -0.09 | 2.42 | 2.69 | 2.01 | -0.03 | 0.03 | 0.17 | 2.420 | 0.490 | 32.29 | 18.9 |
| 6.6 | 5.47 | 5.29 | 5.36 | 0.11 | 0.06 | -0.14 | 2.65 | 2.78 | 2.67 | -0.01 | 0.10 | 0.04 | 2.386 | 0.565 | 37.81 | 19.0 |
| 6.7 | 5.45 | 5.39 | 4.70 | 0.13 | 0.00 | -0.03 | 2.74 | 2.77 | 2.67 | 0.08 | 0.08 | 0.01 | 2.349 | 0.581 | 39.43 | 18.7 |
| 6.8 | 5.58 | 5.37 | 4.57 | 0.05 | 0.00 | -0.03 | 3.18 | 3.30 | 2.40 | 0.10 | 0.11 | 0.09 | 2.360 | 0.627 | 43.23 | 19.1 |
| 6.9 | 4.87 | 4.61 | 4.51 | 0.07 | -0.10 | -0.09 | 3.68 | 3.49 | 2.27 | 0.05 | 0.07 | 0.06 | 2.269 | 0.694 | 48.50 | 18.7 |
| 7.0 | 4.27 | 4.31 | 4.70 | 0.10 | -0.05 | -0.06 | 3.01 | 2.80 | 2.16 | 0.09 | 0.01 | 0.04 | 2.189 | 0.606 | 43.01 | 17.0 |
| 7.1 | 4.78 | 4.84 | 4.66 | 0.08 | -0.07 | -0.09 | 2.48 | 2.49 | 2.42 | 0.13 | 0.03 | 0.05 | 2.250 | 0.548 | 39.43 | 17.1 |
| 7.2 | 5.35 | 5.25 | 4.50 | 0.04 | -0.07 | -0.06 | 2.93 | 2.95 | 2.25 | 0.09 | 0.00 | 0.00 | 2.318 | 0.584 | 42.64 | 18.3 |
| 7.3 | 4.89 | 4.84 | 4.56 | 0.08 | -0.08 | -0.07 | 3.54 | 3.52 | 2.18 | 0.10 | -0.01 | 0.05 | 2.284 | 0.674 | 49.84 | 18.7 |
| 7.4 | 4.47 | 4.30 | 4.65 | 0.08 | -0.09 | -0.09 | 3.20 | 3.19 | 2.03 | 0.11 | -0.04 | 0.00 | 2.208 | 0.635 | 47.65 | 17.5 |
| 7.5 | 4.64 | 4.43 | 4.89 | 0.10 | -0.05 | -0.05 | 2.90 | 2.80 | 2.00 | 0.14 | -0.09 | 0.01 | 2.232 | 0.575 | 43.73 | 17.2 |
| 7.6 | 4.85 | 4.67 | 5.13 | 0.07 | -0.05 | -0.08 | 2.91 | 2.57 | 2.10 | 0.20 | -0.07 | 0.04 | 2.278 | 0.555 | 42.72 | 17.6 |
| 7.7 | 5.09 | 5.19 | 5.24 | 0.02 | -0.02 | -0.11 | 2.93 | 2.65 | 2.27 | 0.19 | -0.15 | 0.04 | 2.342 | 0.558 | 43.58 | 18.4 |
| 7.8 | 5.28 | 5.33 | 5.41 | 0.01 | 0.10 | -0.20 | 3.23 | 3.01 | 2.29 | 0.22 | -0.13 | -0.02 | 2.387 | 0.596 | 47.12 | 19.3 |
| 7.9 | 5.26 | 5.48 | 5.85 | -0.08 | 0.17 | -0.15 | 3.42 | 3.17 | 2.46 | 0.19 | -0.03 | -0.16 | 2.432 | 0.620 | 49.63 | 20.1 |
| 8.0 | 5.30 | 5.62 | 6.19 | -0.05 | 0.13 | 0.00 | 3.41 | 3.43 | 3.14 | 0.12 | 0.14 | -0.17 | 2.480 | 0.671 | 54.39 | 21.1 |
| 8.1 | 5.90 | 5.93 | 5.94 | -0.05 | -0.03 | 0.04 | 3.52 | 3.77 | 3.97 | 0.15 | 0.17 | -0.06 | 2.543 | 0.737 | 60.54 | 22.3 |
| 8.2 | 6.13 | 5.92 | 5.23 | -0.08 | -0.13 | -0.02 | 4.64 | 4.55 | 4.24 | 0.08 | 0.15 | -0.04 | 2.555 | 0.876 | 72.85 | 23.8 |
| 8.3 | 5.38 | 5.52 | 4.96 | 0.02 | -0.25 | -0.02 | 5.07 | 4.97 | 4.00 | 0.09 | -0.02 | -0.09 | 2.484 | 0.942 | 79.24 | 23.7 |
| 8.4 | 5.48 | 5.37 | 5.12 | 0.01 | -0.10 | 0.05 | 5.18 | 5.35 | 3.97 | 0.16 | -0.13 | -0.08 | 2.501 | 0.966 | 82.24 | 24.1 |
| 8.5 | 5.03 | 4.69 | 5.27 | -0.03 | -0.11 | 0.05 | 6.17 | 5.88 | 4.43 | 0.27 | -0.08 | -0.04 | 2.492 | 1.102 | 94.96 | 25.7 |
| 8.6 | 3.95 | 4.19 | 4.81 | -0.24 | -0.06 | 0.07 | 6.00 | 5.54 | 5.03 | 0.15 | -0.18 | 0.02 | 2.380 | 1.161 | 101.16 | 25.5 |
| 8.7 | 3.93 | 4.16 | 4.14 | -0.05 | 0.00 | -0.05 | 5.63 | 5.66 | 4.97 | -0.02 | -0.08 | 0.03 | 2.331 | 1.163 | 102.52 | 25.1 |
| 8.8 | 3.95 | 3.92 | 3.91 | 0.01 | -0.10 | -0.01 | 5.91 | 5.85 | 4.77 | 0.23 | -0.13 | -0.08 | 2.313 | 1.192 | 106.29 | 25.3 |
| 8.9 | 3.52 | 3.50 | 3.71 | -0.27 | 0.01 | 0.05 | 6.41 | 6.18 | 4.79 | 0.19 | -0.23 | -0.04 | 2.278 | 1.271 | 114.67 | 26.3 |
| 9.0 | 2.53 | 2.69 | 3.21 | -0.18 | 0.10 | 0.02 | 6.36 | 5.91 | 4.52 | -0.02 | -0.18 | 0.03 | 2.130 | 1.314 | 119.87 | 26.0 |
| 9.1 | 2.20 | 2.79 | 3.31 | -0.14 | 0.12 | -0.05 | 5.71 | 5.48 | 3.85 | 0.07 | -0.13 | -0.05 | 2.061 | 1.217 | 112.22 | 24.1 |
| 9.2 | 2.20 | 2.68 | 3.81 | -0.17 | 0.17 | 0.05 | 5.51 | 5.55 | 3.65 | -0.04 | -0.13 | -0.09 | 2.073 | 1.183 | 110.33 | 23.9 |
| 9.3 | 2.02 | 2.61 | 4.25 | -0.03 | 0.20 | 0.09 | 5.42 | 5.67 | 3.75 | -0.04 | 0.01 | -0.03 | 2.089 | 1.184 | 111.63 | 24.3 |
| 9.4 | 1.84 | 2.04 | 4.73 | -0.04 | 0.10 | 0.12 | 5.18 | 5.84 | 4.03 | 0.08 | 0.04 | 0.01 | 2.080 | 1.206 | 114.91 | 25.0 |
| 9.5 | 1.74 | 1.53 | 5.15 | -0.13 | 0.09 | 0.10 | 5.01 | 5.37 | 4.79 | 0.08 | 0.02 | 0.09 | 2.072 | 1.220 | 117.46 | 25.5 |
| 9.6 | 1.70 | 1.53 | 4.80 | -0.18 | 0.06 | 0.00 | 4.70 | 4.78 | 5.82 | 0.00 | 0.07 | 0.13 | 2.054 | 1.242 | 120.87 | 25.2 |
| 9.7 | 1.88 | 1.82 | 4.08 | -0.08 | -0.01 | -0.06 | 4.58 | 4.61 | 6.23 | -0.12 | 0.04 | 0.03 | 2.043 | 1.258 | 123.66 | 24.8 |
| 9.8 | 1.89 | 1.86 | 3.52 | 0.04 | -0.02 | 0.00 | 4.63 | 4.61 | 6.37 | -0.01 | -0.06 | -0.01 | 2.021 | 1.288 | 127.92 | 25.1 |
| 9.9 | 1.80 | 1.91 | 3.10 | -0.05 | 0.10 | 0.04 | 4.59 | 4.57 | 6.50 | 0.08 | -0.09 | 0.00 | 1.996 | 1.309 | 131.30 | 25.2 |
| 10.0 | 1.82 | 1.99 | 2.32 | -0.16 | 0.16 | 0.09 | 4.43 | 4.53 | 6.76 | 0.01 | -0.02 | 0.08 | 1.958 | 1.338 | 135.60 | 25.4 |
| 10.1 | 1.99 | 2.11 | 1.46 | -0.07 | 0.17 | 0.00 | 4.42 | 4.69 | 6.01 | -0.13 | 0.12 | 0.19 | 1.900 | 1.326 | 135.76 | 25.2 |
| 10.2 | 2.10 | 2.01 | 1.78 | 0.07 | -0.04 | -0.16 | 4.65 | 5.01 | 5.41 | -0.06 | 0.18 | 0.16 | 1.918 | 1.309 | 135.35 | 25.0 |
| 10.3 | 1.77 | 1.43 | 1.82 | 0.05 | -0.09 | -0.23 | 4.95 | 5.09 | 5.63 | 0.03 | -0.06 | -0.01 | 1.892 | 1.380 | 144.08 | 26.3 |
| 10.4 | 1.41 | 1.27 | 1.40 | 0.04 | 0.12 | -0.11 | 4.55 | 4.45 | 5.53 | 0.06 | -0.03 | -0.13 | 1.788 | 1.355 | 142.80 | 25.5 |
| 10.5 | 1.77 | 1.74 | 1.39 | 0.00 | 0.03 | -0.02 | 4.35 | 4.35 | 5.16 | 0.14 | 0.09 | -0.12 | 1.808 | 1.278 | 135.99 | 24.0 |
| 10.6 | 1.78 | 1.84 | 1.36 | -0.12 | 0.00 | 0.06 | 4.60 | 4.66 | 5.16 | 0.10 | 0.02 | -0.09 | 1.836 | 1.309 | 140.63 | 24.7 |
| 10.7 | 1.81 | 1.66 | 1.38 | -0.09 | 0.03 | 0.04 | 4.48 | 4.73 | 4.90 | -0.01 | 0.02 | 0.01 | 1.815 | 1.296 | 140.55 | 24.4 |
| 10.8 | 2.13 | 1.89 | 1.47 | -0.02 | 0.02 | 0.01 | 4.78 | 4.78 | 5.01 | 0.03 | 0.05 | -0.04 | 1.873 | 1.296 | 141.92 | 24.6 |
| 10.9 | 1.94 | 1.73 | 1.37 | -0.04 | -0.02 | 0.08 | 5.42 | 5.42 | 4.96 | 0.08 | 0.02 | -0.01 | 1.898 | 1.387 | 153.26 | 26.5 |
| 11.0 | 1.26 | 1.01 | 1.53 | -0.12 | 0.05 | 0.05 | 5.67 | 5.51 | 4.96 | 0.10 | -0.01 | 0.06 | 1.843 | 1.459 | 162.69 | 27.8 |
| 11.1 | 0.72 | 0.70 | 1.64 | -0.18 | 0.04 | 0.01 | 5.49 | 5.23 | 5.29 | -0.02 | 0.10 | 0.07 | 1.796 | 1.485 | 167.05 | 28.4 |
| 11.2 | 0.39 | 0.46 | 1.34 | -0.06 | -0.08 | -0.01 | 5.11 | 5.03 | 5.86 | -0.06 | 0.07 | 0.08 | 1.748 | 1.526 | 173.19 | 29.4 |
| 11.3 | 0.35 | 0.37 | 0.49 | -0.06 | -0.07 | -0.07 | 4.77 | 4.75 | 6.04 | 0.00 | -0.02 | 0.06 | 1.674 | 1.549 | 177.35 | 29.8 |
| 11.4 | 0.44 | 0.42 | -0.33 | -0.07 | -0.02 | -0.06 | 4.52 | 4.50 | 5.49 | -0.03 | -0.05 | 0.02 | 1.584 | 1.527 | 176.42 | 29.6 |
| 11.5 | 0.71 | 0.65 | -0.20 | -0.03 | 0.02 | -0.06 | 4.49 | 4.41 | 4.56 | -0.02 | -0.08 | 0.01 | 1.563 | 1.435 | 167.22 | 27.7 |
| 11.6 | 0.81 | 0.84 | 0.27 | -0.05 | 0.13 | -0.04 | 4.82 | 4.70 | 4.57 | 0.01 | -0.02 | -0.02 | 1.640 | 1.432 | 168.40 | 27.4 |
| 11.7 | 0.50 | 0.59 | 0.18 | -0.07 | 0.08 | -0.01 | 5.16 | 5.15 | 4.76 | -0.03 | 0.11 | 0.00 | 1.653 | 1.520 | 180.20 | 29.3 |
| 11.8 | -0.06 | -0.09 | -0.07 | -0.02 | -0.02 | -0.02 | 5.16 | 5.27 | 4.74 | -0.04 | 0.12 | 0.03 | 1.579 | 1.601 | 191.47 | 31.4 |
| 11.9 | -0.37 | -0.55 | -0.25 | 0.02 | -0.10 | -0.07 | 4.81 | 4.73 | 4.54 | -0.01 | 0.08 | 0.03 | 1.470 | 1.596 | 192.51 | 32.0 |
| 12.0 | -0.49 | -0.43 | -0.34 | 0.01 | -0.14 | -0.06 | 4.59 | 4.39 | 4.35 | 0.05 | -0.02 | -0.03 | 1.422 | 1.563 | 190.04 | 31.5 |
| 12.1 | -0.59 | -0.46 | -0.38 | -0.04 | -0.06 | -0.05 | 4.27 | 4.31 | 4.16 | 0.09 | -0.12 | -0.01 | 1.378 | 1.542 | 189.05 | 31.4 |
| 12.2 | -0.47 | -0.51 | -0.39 | -0.13 | 0.05 | -0.05 | 4.08 | 4.12 | 3.90 | 0.05 | -0.09 | -0.03 | 1.342 | 1.503 | 185.87 | 30.7 |
| 12.3 | -0.41 | -0.42 | -0.14 | -0.09 | 0.07 | -0.04 | 4.06 | 4.07 | 3.72 | -0.04 | -0.01 | -0.02 | 1.350 | 1.464 | 182.53 | 29.5 |
| 12.4 | -0.51 | -0.60 | 0.04 | -0.04 | 0.01 | -0.04 | 4.06 | 4.09 | 3.88 | 0.01 | 0.03 | -0.03 | 1.355 | 1.480 | 186.06 | 30.0 |
| 12.5 | -0.52 | -0.65 | -0.04 | -0.08 | -0.01 | -0.03 | 3.91 | 3.85 | 4.06 | 0.01 | -0.01 | -0.04 | 1.333 | 1.477 | 187.14 | 30.2 |
| 12.6 | -0.50 | -0.56 | -0.20 | -0.08 | 0.00 | -0.04 | 4.00 | 3.84 | 4.06 | -0.01 | -0.03 | -0.03 | 1.335 | 1.484 | 189.54 | 30.3 |
| 12.7 | -0.76 | -0.73 | -0.26 | -0.07 | 0.00 | -0.04 | 4.04 | 3.91 | 4.11 | -0.05 | -0.03 | -0.07 | 1.319 | 1.524 | 196.12 | 31.5 |
| 12.8 | -0.98 | -0.95 | -0.49 | -0.02 | 0.04 | 0.01 | 3.82 | 3.73 | 4.13 | -0.03 | -0.04 | -0.06 | 1.259 | 1.546 | 200.60 | 32.9 |
| 12.9 | -1.03 | -0.99 | -0.72 | -0.04 | 0.04 | 0.01 | 3.60 | 3.50 | 4.04 | 0.01 | -0.01 | -0.05 | 1.206 | 1.540 | 201.37 | 33.5 |
| 13.0 | -1.05 | -0.99 | -0.94 | -0.08 | 0.04 | 0.04 | 3.40 | 3.33 | 3.79 | -0.02 | -0.01 | -0.03 | 1.151 | 1.522 | 200.58 | 33.7 |
| 13.5 | -0.73 | -0.67 | -0.72 | -0.03 | 0.06 | -0.04 | 3.06 | 2.89 | 3.39 | -0.02 | -0.03 | -0.05 | 1.115 | 1.397 | 191.08 | 30.6 |
| 14.0 | -1.13 | -1.15 | -1.65 | -0.03 | -0.07 | 0.03 | 2.63 | 2.56 | 2.61 | -0.08 | 0.11 | 0.02 | 0.895 | 1.453 | 206.20 | 37.2 |
| 14.5 | -1.19 | -1.17 | -1.22 | -0.04 | 0.01 | 0.03 | 1.99 | 2.08 | 2.09 | -0.07 | -0.04 | -0.01 | 0.768 | 1.335 | 196.24 | 37.4 |
| 15.0 | -0.93 | -0.96 | -1.00 | -0.01 | 0.04 | 0.02 | 1.77 | 1.82 | 1.72 | -0.02 | -0.01 | 0.01 | 0.725 | 1.221 | 185.66 | 35.1 |
| 15.5 | -1.01 | -0.95 | -0.80 | -0.03 | 0.02 | 0.04 | 1.49 | 1.53 | 1.49 | -0.06 | 0.04 | 0.02 | 0.649 | 1.157 | 181.84 | 36.1 |
| 16.0 | -0.76 | -0.73 | -0.55 | 0.01 | 0.02 | -0.03 | 1.31 | 1.30 | 1.50 | -0.01 | 0.03 | 0.02 | 0.651 | 1.052 | 170.54 | 32.2 |
| 16.5 | -0.59 | -0.58 | -0.80 | -0.01 | 0.01 | 0.01 | 1.16 | 1.19 | 1.23 | -0.03 | 0.03 | 0.00 | 0.594 | 1.006 | 168.30 | 33.1 |
| 17.0 | -0.62 | -0.61 | -0.59 | 0.00 | -0.02 | 0.01 | 1.01 | 1.00 | 1.03 | -0.04 | 0.03 | 0.01 | 0.535 | 0.945 | 162.77 | 34.2 |
| 17.5 | -0.45 | -0.47 | -0.50 | 0.02 | 0.00 | 0.00 | 0.85 | 0.84 | 0.86 | -0.05 | 0.01 | 0.00 | 0.500 | 0.850 | 150.75 | 32.7 |
| 18.0 | -0.31 | -0.29 | -0.26 | 0.01 | -0.01 | -0.02 | 0.75 | 0.77 | 0.74 | -0.02 | 0.02 | -0.01 | 0.509 | 0.740 | 135.09 | 27.9 |
| 18.5 | -0.23 | -0.21 | -0.16 | 0.02 | -0.02 | 0.00 | 0.73 | 0.74 | 0.80 | -0.03 | -0.01 | -0.01 | 0.540 | 0.700 | 131.25 | 24.6 |
| 19.0 | -0.11 | -0.09 | -0.17 | 0.01 | 0.00 | 0.01 | 0.73 | 0.75 | 0.85 | -0.01 | 0.00 | 0.00 | 0.574 | 0.675 | 129.90 | 21.7 |
| 19.5 | -0.12 | -0.12 | -0.16 | 0.00 | 0.01 | 0.02 | 0.76 | 0.75 | 0.73 | -0.03 | 0.00 | 0.01 | 0.558 | 0.666 | 131.69 | 22.3 |
| 20.0 | -0.10 | -0.10 | -0.08 | 0.00 | -0.01 | -0.01 | 0.62 | 0.64 | 0.67 | 0.00 | 0.00 | 0.00 | 0.527 | 0.613 | 124.19 | 22.2 |
| 20.5 | -0.03 | -0.04 | -0.11 | -0.01 | -0.02 | 0.02 | 0.56 | 0.57 | 0.61 | -0.01 | -0.01 | -0.01 | 0.511 | 0.567 | 117.88 | 21.5 |
| 21.0 | 0.00 | 0.00 | -0.05 | 0.01 | 0.00 | 0.00 | 0.54 | 0.54 | 0.53 | -0.01 | -0.01 | 0.01 | 0.509 | 0.525 | 111.76 | 20.3 |
| 21.5 | 0.05 | 0.04 | 0.03 | 0.01 | -0.01 | 0.00 | 0.48 | 0.48 | 0.47 | -0.01 | 0.02 | -0.01 | 0.508 | 0.471 | 102.60 | 18.6 |
| 22.0 | 0.10 | 0.10 | 0.09 | 0.01 | 0.00 | 0.00 | 0.45 | 0.46 | 0.44 | 0.00 | 0.00 | 0.00 | 0.529 | 0.424 | 94.61 | 16.0 |
| 22.5 | 0.15 | 0.14 | 0.12 | 0.01 | 0.00 | 0.01 | 0.43 | 0.44 | 0.44 | 0.00 | 0.00 | 0.00 | 0.546 | 0.400 | 91.12 | 14.4 |
| 23.0 | 0.18 | 0.19 | 0.16 | 0.01 | 0.01 | 0.00 | 0.46 | 0.46 | 0.42 | 0.00 | -0.01 | 0.00 | 0.574 | 0.390 | 90.90 | 12.7 |
| 23.5 | 0.12 | 0.11 | 0.15 | 0.00 | 0.00 | 0.01 | 0.40 | 0.42 | 0.42 | 0.00 | 0.00 | 0.00 | 0.530 | 0.391 | 93.05 | 15.0 |
| 24.0 | 0.17 | 0.17 | 0.17 | 0.00 | 0.00 | 0.00 | 0.36 | 0.36 | 0.34 | 0.00 | 0.00 | 0.00 | 0.529 | 0.333 | 81.01 | 13.6 |
| 24.5 | 0.19 | 0.18 | 0.23 | 0.00 | 0.00 | 0.00 | 0.34 | 0.33 | 0.33 | 0.00 | 0.00 | 0.00 | 0.542 | 0.306 | 76.09 | 12.3 |
| 25.0 | 0.23 | 0.23 | 0.24 | 0.01 | 0.00 | 0.00 | 0.28 | 0.28 | 0.31 | 0.00 | 0.00 | 0.00 | 0.551 | 0.261 | 66.21 | 10.9 |

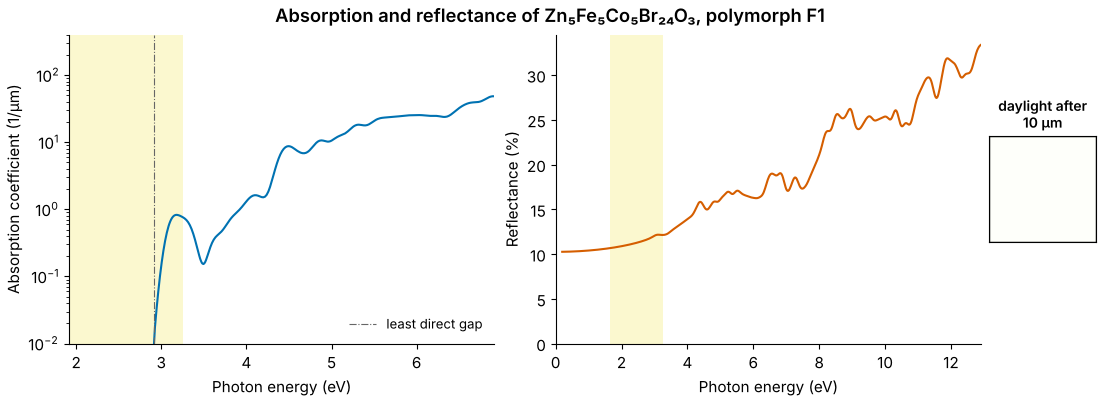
Ordering F1-1 (P1). The absorption coefficient of the mean permittivity (left), and the reflectance face on as a mean over polarisations, smoothed by 0.05 eV (middle), moved up by 1.23 eV to HSE06's gap. Yellow marks the visible range. The square is the colour of daylight after 10 µm of the crystal, with no loss to reflection.

Daylight that has passed 10 µm of the crystal has the CIELAB coordinates L* 100, a* -2, b* 3, which is colourless. With no shift it has L* 45, a* -56, b* 66, which is yellow-green. Daylight and the eye are the CIE's standards, D65 and the observer of 1931. Excitons, which are left out, absorb below the gap, and so could colour it.

These are the most prominent peaks of the mean ε₂ between bands below 13 eV, after smoothing by 0.1 eV. The shares are those of the transitions within 0.25 eV of each, by the shells on which they start and end.

| Energy (eV) | ε₂ | Largest shares |
| --- | --- | --- |
| 8.88 | 5.61 | Br p → Br p 15% and Br p → Br d 9% |
| 11.08 | 5.33 | Br p → Br d 16% and Br p → Br p 13% |

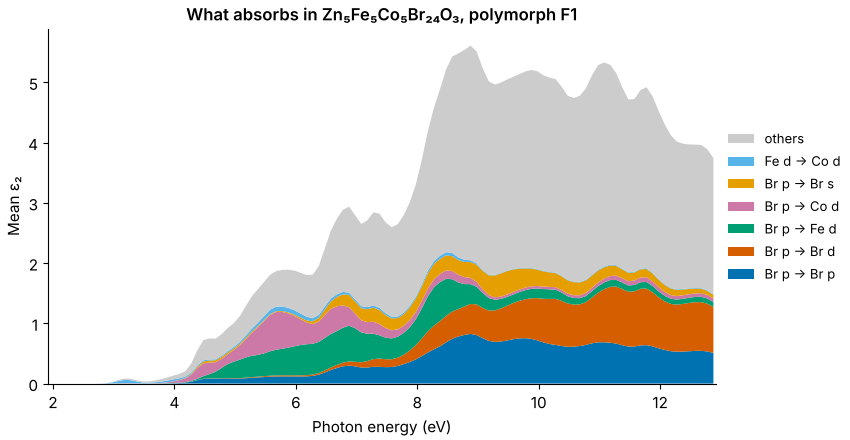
Ordering F1-1 (P1). The mean ε₂, moved up by 1.23 eV to HSE06's gap, smoothed by 0.1 eV and split by the shells on which its transitions start and end. The shares are those at the coarser mesh's points, by the states' weights in the atoms' spheres.

#### Energy loss and films

A fast electron loses energy in proportion to −Im(1/ε), which peaks at a plasmon, where ε₁ passes through zero. A peak at which ε₁ stays far from zero comes from transitions between bands, and the main plasmon can lie above the range shown. Local fields, which are left out, move such peaks, and transitions above 30 eV count here only by their static part. The curve is highest near the end of its range, and isn't reliable there, since local fields can damp such a rise strongly and the calculated bands are running out.

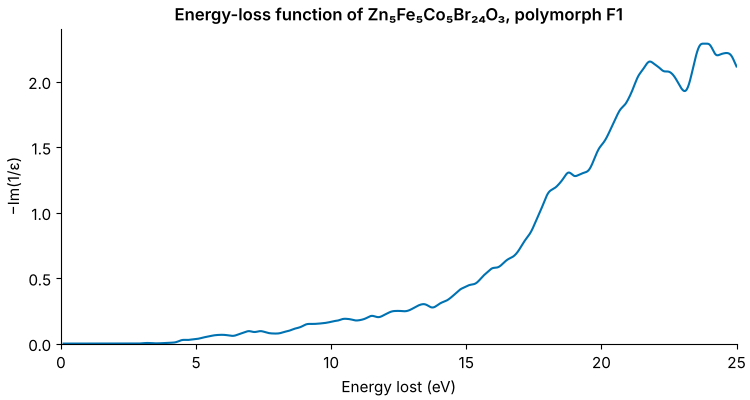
Ordering F1-1 (P1). The loss function of the mean permittivity, as fast electrons would see it at small angles, moved up by 1.23 eV to HSE06's gap, smoothed by 0.1 eV.

A free-standing film of thickness d passes the share |(1 − r²) e^(iδ) / (1 − r² e^(2iδ))|² of the light, with r = (√ε − 1)/(√ε + 1) and δ = 2π √ε d/λ. The table gives it in %, for the mean permittivity.

| Wavelength (nm) | 50 nm | 200 nm | 1000 nm |
| --- | --- | --- | --- |
| 193 | 17.3 | 0.3 | 0.0 |
| 248 | 50.9 | 8.7 | 0.0 |
| 355 | 62.0 | 63.2 | 70.5 |
| 405 | 60.3 | 88.5 | 50.7 |
| 486 | 65.0 | 69.2 | 72.6 |
| 589 | 70.4 | 69.4 | 79.0 |
| 656 | 73.6 | 83.4 | 99.3 |
| 1064 | 86.6 | 77.8 | 72.6 |
| 1550 | 92.9 | 66.0 | 66.1 |
| 2500 | 97.1 | 74.0 | 66.9 |

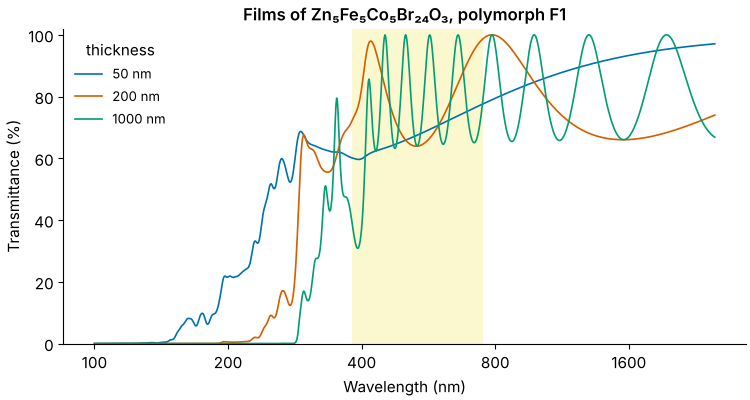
Ordering F1-1 (P1). The transmittance of free-standing films of fine grains, with their interference fringes, moved up by 1.23 eV to HSE06's gap. Yellow marks the visible range.

#### Refractive index

Under the gap the principal indices are the roots of the tensor's eigenvalues, and the birefringence is the greatest less the least. The lattice's part, which lowers the index in the infrared, is left out.

| Wavelength (nm) | Least | Middle | Greatest | Mean | Birefringence |
| --- | --- | --- | --- | --- | --- |
| 486 | 1.972 | 2.033 | 2.045 | 2.016 | 0.073 |
| 589 | 1.949 | 2.003 | 2.016 | 1.989 | 0.067 |
| 656 | 1.940 | 1.992 | 2.005 | 1.979 | 0.065 |
| 1064 | 1.919 | 1.967 | 1.980 | 1.955 | 0.061 |
| 1550 | 1.913 | 1.959 | 1.972 | 1.948 | 0.060 |
| 2500 | 1.909 | 1.955 | 1.968 | 1.944 | 0.059 |
| 5000 | 1.907 | 1.953 | 1.966 | 1.942 | 0.059 |

The Abbe number is (n₅₈₉ − 1)/(n₄₈₆ − n₆₅₆) = 0.9894/0.03714 = 27. Infrared phonons and excitons, which are missing, would both lower it.

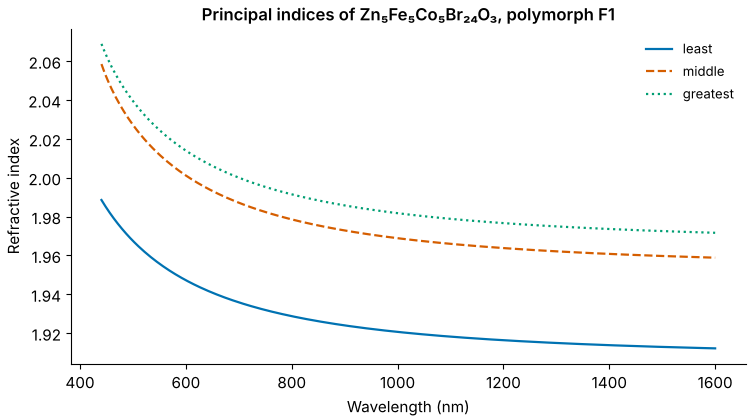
Ordering F1-1 (P1). The three principal refractive indices where the crystal doesn't absorb by direct transitions, moved up by 1.23 eV to HSE06's gap. The lattice's part is left out.

Up to 2.19 eV the mean permittivity fits Sellmeier's form n² = 2.2933 + 1.4775 λ²/(λ² − 0.03912), with λ in µm, and misses by 5.5e-05 as a root mean square. From it come the group index, n − λ dn/dλ, and the dispersion of the group velocity, λ³/(2πc²) d²n/dλ². The lattice's part, which turns the dispersion negative in the infrared, is left out.

| Wavelength (nm) | Index | Group index | Dispersion (fs²/mm) |
| --- | --- | --- | --- |
| 589 | 1.990 | 2.096 | 383 |
| 656 | 1.980 | 2.062 | 320 |
| 1064 | 1.955 | 1.983 | 165 |
| 1550 | 1.948 | 1.961 | 107 |
| 2500 | 1.944 | 1.949 | 64 |

#### As a solar absorber

A film of thickness d with a mirror behind it absorbs the share 1 − exp(−2αd) of each energy in the standard spectrum AM1.5G (ASTM G173, 1000 W/m²), which gives its short-circuit current J. Its dark current is taken as the emission of a perfect absorber with its gap of 2.9146 eV, without spin–orbit coupling, at 300 K: J₀ = 2πq (kT)³ (x² + 2x + 2) exp(−x)/(h³c²) = 3.85e-43 mA/cm², with q the electron's charge and x the gap over kT. So a weak edge lowers the current, and isn't allowed to raise the open-circuit voltage, V = kT ln(J/J₀ + 1)/q. The efficiency is the greatest power on the diode's curve, J × V × the fill factor, over the sunlight's. All the sunlight above the gap would give 2.4 mA/cm² and 5.7%, which is Shockley and Queisser's limit. Defects, reflection and transport are left out.

| Thickness (nm) | J (mA/cm²) | Share of the light above the gap (%) | V (V) | Fill factor | Efficiency (%) |
| --- | --- | --- | --- | --- | --- |
| 50 | 0.10 | 4 | 2.464 | 0.942 | 0.2 |
| 100 | 0.18 | 8 | 2.481 | 0.943 | 0.4 |
| 200 | 0.35 | 15 | 2.498 | 0.943 | 0.8 |
| 500 | 0.74 | 31 | 2.517 | 0.943 | 1.8 |
| 1000 | 1.17 | 50 | 2.529 | 0.943 | 2.8 |
| 2000 | 1.60 | 68 | 2.537 | 0.944 | 3.8 |
| 5000 | 1.98 | 84 | 2.542 | 0.944 | 4.8 |

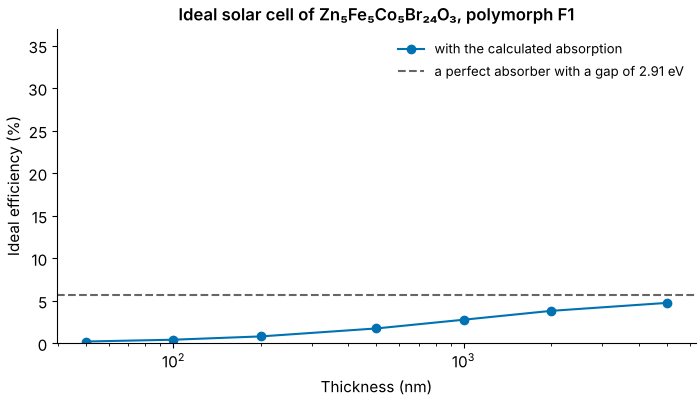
Ordering F1-1 (P1). An ideal solar cell's efficiency against the film's thickness, with two passes of the light and a perfect absorber's dark current.

#### Error bars

Each value was found again from the coarser mesh's spectrum, and with the gap raised by its own error bar. Its error bar is the root of the sum of the two changes' squares. That covers the sampling of the Brillouin zone alone, and not along a₃, where both meshes have the same count. The last column has each value with r²SCAN+rVV10+U's own gap, and so shows how much it hangs on the functional. Neither covers excitons, local fields or the lattice's motion.

|  | Finer mesh | Coarser mesh | Gap raised by its error bar | ± | With no shift |
| --- | --- | --- | --- | --- | --- |
| Mean electronic permittivity after the shift | 3.771 | 3.822 | 3.757 | 0.053 | 4.211 |
| Least principal permittivity | 3.636 | 3.643 | 3.624 | 0.014 | 4.038 |
| Greatest principal permittivity | 3.863 | 3.938 | 3.849 | 0.076 | 4.327 |
| Mean index at 589 nm | 1.9894 | 2.0046 | 1.9850 | 0.0158 | – |
| Birefringence at 589 nm without local fields | 0.0671 | 0.0863 | 0.0665 | 0.0192 | – |
| Abbe number | 26.6 | 25.8 | 27.2 | 1.0 | – |
| Energy at which absorption first reaches 1 per µm (eV) | 3.923 | 3.910 | 3.963 | 0.042 | 2.807 |
| Absorption 0.5 eV above the least direct gap (1/µm) | 0.29 | 0.11 | 0.29 | 0.18 | 0.18 |
| Absorption 1 eV above the least direct gap (1/µm) | 0.98 | 1.03 | 0.99 | 0.05 | 0.65 |
| Ideal solar efficiency of a 500 nm film (%) | 1.76 | 1.63 | 1.56 | 0.23 | 9.45 |
| Ideal solar efficiency of a 2 µm film (%) | 3.82 | 3.97 | 3.41 | 0.44 | 19.46 |
| Solar limit of a perfect absorber with the same gap (%) | 5.67 | 5.67 | 5.11 | 0.55 | 29.19 |
| Reflectance at 589 nm (%) | 10.95 | 11.18 | 10.89 | 0.23 | 13.00 |

The error bar of HSE06's gaps is the 0.0443 eV between its two meshes, and covers the mesh alone.

### Means over the orderings

The weights are scaled to add to one: 0.687 and 0.313. The spread is the weighted standard deviation, and the error bar is the weighted mean of the orderings' own.

|  | F1-431 (P1) | F1-1 (P1) | Weighted mean | Spread |
| --- | --- | --- | --- | --- |
| Gap in r²SCAN+rVV10+U (eV) | 1.77 | 1.69 | 1.74 | 0.04 |
| Least direct gap in r²SCAN+rVV10+U (eV) | 1.77 | 1.69 | 1.75 | 0.04 |
| Gap in HSE06 (eV) | 2.94 | 2.91 | 2.93 ± 0.19 | 0.01 |
| Least direct gap after the shift (eV) | 2.95 | 2.91 | 2.94 ± 0.19 | 0.01 |
| Mean electronic permittivity after the shift | 3.80 | 3.77 | 3.79 ± 0.08 | 0.01 |
| Most that the missing bands could add to it, by the sum rule | 0.38 | 0.38 | 0.38 | 0.00 |
| Least principal permittivity | 3.66 | 3.64 | 3.65 ± 0.05 | 0.01 |
| Greatest principal permittivity | 3.88 | 3.86 | 3.87 ± 0.10 | 0.01 |
| Mean permittivity with no shift | 4.22 | 4.21 | 4.22 | 0.00 |
| Mean index at 589 nm | 1.997 | 1.989 | 1.994 ± 0.026 | 0.003 |
| Birefringence at 589 nm without local fields | 0.064 | 0.067 | 0.065 ± 0.021 | 0.001 |
| Abbe number | 27 | 27 | 27 ± 3 | 0 |
| Energy at which absorption first reaches 1 per µm (eV) | 3.41 | 3.92 | 3.57 ± 0.36 | 0.24 |
| Absorption 0.5 eV above the least direct gap (1/µm) | 1.2 | 0.3 | 0.9 ± 0.3 | 0.4 |
| Absorption 1 eV above the least direct gap (1/µm) | 1.3 | 1.0 | 1.2 ± 0.1 | 0.2 |
| Ideal solar efficiency of a 500 nm film (%) | 1.5 | 1.8 | 1.6 ± 0.5 | 0.1 |
| Ideal solar efficiency of a 2 µm film (%) | 2.9 | 3.8 | 3.2 ± 1.0 | 0.4 |
| Solar limit of a perfect absorber with the same gap (%) | 5.3 | 5.7 | 5.4 ± 1.9 | 0.2 |
| Reflectance at 589 nm (%) | 11.1 | 11.0 | 11.0 ± 0.4 | 0.0 |

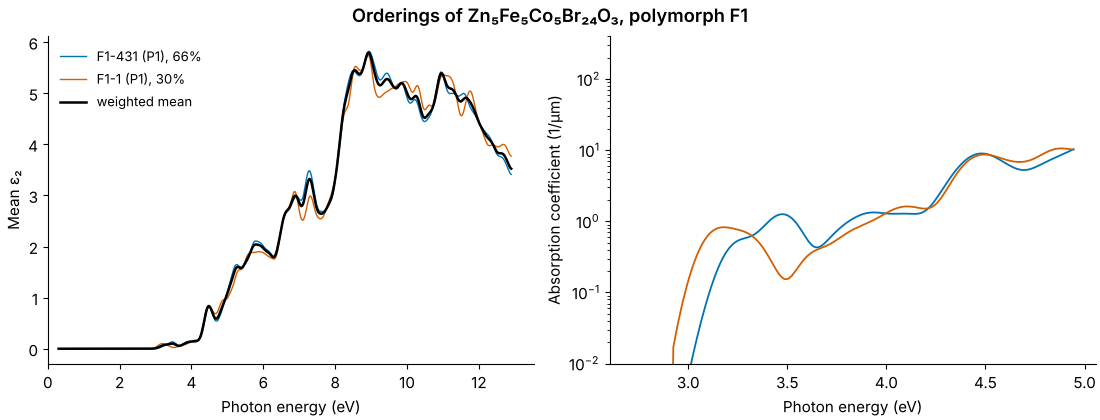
The mean ε₂ of each ordering, with the weight that it stands for at 300 K, and their weighted mean, smoothed by 0.05 eV (left), and each one's absorption near its edge (right). Any shift is each ordering's own.

### Limits

The shift rests on HSE06. Another hybrid can give another gap, which the error bars don't cover.

Local fields differ between the axes, so they can change the birefringence by far more than its error bar here. A self-consistent response to a field includes them, and this spectrum doesn't.

Gaussians at a few k-points give the absorption just above the edge as separate bumps, and what they spill under the least direct gap is cut from ε₂ but kept in ε₁. So the onset and any thin film's efficiency are rough.

Transitions within an open shell (d–d or f–f), which are weak but can set a crystal's colour, aren't described by independent electrons. Nor are the multiplets and the pull of a hole left in such a shell, so an edge that starts on one is rough.

The search for the band edges of F1-431 (P1) left out the spectrum's 2×2×1 mesh, which has a higher valence top and a lower conduction bottom. These are VASP's levels there in r²SCAN+rVV10+U.

```
 spin component 2
 k-point     4 :       0.5000    0.5000    0.0000
  band No.  band energies     occupation
    187       1.8987      1.00000
    188       2.0852      1.00000
    189       3.7882      0.00000
    190       3.8702      0.00000
```

With them the gap is 3.7882 − 2.0852 = 1.703 eV and not 1.768, so HSE06's gap or the shift may be off by about as much.



Further known sources of error: the limited number of empty bands.

